# Simulated properties of Na5Zn3CuSi3Se3Cl18, polymorph F3

The nominal charges in Na5Zn3CuSi3Se3Cl18 are Na +1, Zn +2, Cu +1, Si +4, Se -2 and Cl -1. A structure search gave the polymorphs and their orderings their names. “The learned potential” is the interatomic potential of that search. Our DFT code, like VASP, is a plane-wave DFT code. These logs supplement a report on the compound, whose other calculations supply the inputs that aren't derived here.

F3-1, one ordering of polymorph F3, as relaxed in r²SCAN+rVV10 with no U, in fractional coordinates:
P1; a 6.493, b 11.620, c 11.664, α 93.5, β 97.6, γ 97.6
Na 0.262 0.070 0.638
Na 0.432 0.087 0.998
Na 0.608 0.444 0.463
Na 0.167 0.037 0.322
Na 0.637 0.817 0.370
Zn 0.250 0.701 0.526
Zn 0.916 0.027 0.847
Zn 0.687 0.145 0.374
Si 0.699 0.354 0.169
Si 0.401 0.509 0.741
Si 0.898 0.827 0.070
Cu 0.760 0.742 0.665
Se 0.995 0.013 0.056
Se 0.901 0.315 0.324
Se 0.433 0.701 0.721
Cl 0.327 0.479 0.901
Cl 0.723 0.530 0.162
Cl 0.773 0.288 0.014
Cl 0.382 0.296 0.163
Cl 0.031 0.711 0.977
Cl 0.580 0.779 0.036
Cl 0.984 0.799 0.244
Cl 0.343 0.892 0.489
Cl 0.357 0.601 0.377
Cl 0.886 0.661 0.508
Cl 0.524 0.010 0.228
Cl 0.432 0.208 0.471
Cl 0.888 0.032 0.480
Cl 0.140 0.186 0.824
Cl 0.024 0.882 0.737
Cl 0.570 0.022 0.801
Cl 0.672 0.439 0.723
Cl 0.174 0.417 0.618
Na has 5 or 6 Se/Cl at 2.68–3.14 Å; Zn has 4 Se/Cl at 2.23–2.45 Å; Cu has 3 Se/Cl at 2.24–2.30 Å; Si has 4 Se/Cl at 2.03–2.24 Å.
By those neighbours, the Na polyhedra share corners, edges and faces with one another and form a three-dimensional network; no two Zn share an anion; no two Cu share an anion; no two Si share an anion. All the bonds between cations and anions together form a three-dimensional network.

A calculation below may use another cell or other axes, or relax the structure again.

## Charges and bonding of Na5Zn3CuSi3Se3Cl18 in polymorph F3

Values are for ordering F3-1 (P1) alone. It stands for 100% of this polymorph's weight at 300 K, which includes any orderings that have no DFT of their own.

Bader's analysis divides space at the surfaces across which the electron density has no gradient, so that each nucleus has a basin. The basins were found in the density of all electrons, rebuilt from the projector-augmented waves, with the weights of Yu and Trinkle in critic2. The smooth valence density was then added up in them, since a grid can't resolve the cusps at the nuclei.

The cell has 33 atoms, and these vectors in Å, which fix the axes x, y and z and all fractional coordinates: a₁ = (6.4927, -0.0084, -0.0094); a₂ = (-1.5197, 11.5203, -0.0226); a₃ = (-1.5256, -0.8920, 11.5295). The density is that of r²SCAN+rVV10 in VASP at 600 eV, on a 3×2×2 mesh of k-points, and is tabulated on a grid of 120×200×200 points.

```
       N       E                     dE             d eps       ncg     rms          rms(c)
DAV:   1    -0.271835080220E+03   -0.27184E+03   -0.63900E+00  3520   0.138E+01    0.453E+00
DAV:   2    -0.271758776736E+03    0.76303E-01   -0.97605E-01  4224   0.144E+01    0.326E+00
DAV:   3    -0.271755872994E+03    0.29037E-02   -0.14517E-01  4320   0.313E+00    0.185E+00
DAV:   4    -0.271753566717E+03    0.23063E-02   -0.46263E-02  4352   0.205E+00    0.257E-01
DAV:   5    -0.271752985405E+03    0.58131E-03   -0.14995E-02  4288   0.999E-01    0.194E-01
DAV:   6    -0.271752600764E+03    0.38464E-03   -0.12249E-03  4480   0.266E-01    0.133E-01
DAV:   7    -0.271752135260E+03    0.46550E-03   -0.59374E-04  4032   0.156E-01    0.333E-02
DAV:   8    -0.271752060660E+03    0.74600E-04   -0.11580E-04  3768   0.604E-02    0.275E-02
DAV:   9    -0.271752011018E+03    0.49642E-04   -0.35586E-05  2624   0.607E-02    0.108E-02
DAV:  10    -0.271751995313E+03    0.15705E-04   -0.13956E-04  3560   0.650E-02    0.117E-02
DAV:  11    -0.271752000318E+03   -0.50054E-05   -0.56446E-05  2992   0.331E-02
   1 F= -.27175200E+03 E0= -.27175200E+03  d E =-.464081E-13
```

This is critic2's table, with the atoms in order of atomic number. Volumes are in bohr³, each of 0.14818 Å³. The last column has the valence electrons in each basin, and the columns cp, ncp and mult, which label the sites, aren't used. Nor are Pop and Lap, the sums of the whole density and its Laplacian, which the cusps spoil.

```
* Integrated atomic properties
# Integrable properties 1 to 4
# Id   cp   ncp   Name  Z   mult     Volume            Pop             Lap          electrons
  1    1    1      Na   11  --   6.49013855E+01  1.00820127E+01  4.95381980E-02  6.11726395E+00
  2    2    2      Na   11  --   7.02190499E+01  1.00379814E+01  2.54742042E-02  6.11133388E+00
  3    3    3      Na   11  --   7.23896464E+01  1.01115909E+01 -9.10232382E-04  6.10969081E+00
  4    4    4      Na   11  --   6.57646554E+01  1.00467142E+01 -1.18635247E-01  6.11847256E+00
  5    5    5      Na   11  --   7.00546745E+01  1.00513791E+01 -2.30600899E-02  6.10804523E+00
  6    6    6      Si   14  --   3.95727556E+01  1.14095843E+01 -1.24094146E-01  1.31365247E+00
  7    7    7      Si   14  --   4.00884519E+01  1.15726719E+01  6.26634509E-01  1.32017961E+00
  8    8    8      Si   14  --   3.86950620E+01  1.11956798E+01  1.12595374E-01  1.30026279E+00
  9    9    9      Cl   17  --   2.48821677E+02  1.79162273E+01 -4.62779289E-01  7.72591232E+00
  10   10   10     Cl   17  --   2.40960970E+02  1.76025553E+01 -2.10907328E-01  7.74348048E+00
  11   11   11     Cl   17  --   2.44184242E+02  1.76101287E+01  9.42948100E-02  7.75045591E+00
  12   12   12     Cl   17  --   2.35765158E+02  1.76411013E+01  4.75191159E-01  7.76712473E+00
  13   13   13     Cl   17  --   2.52295934E+02  1.75181677E+01 -8.39691825E-01  7.73338451E+00
  14   14   14     Cl   17  --   2.32918882E+02  1.76904800E+01  1.43767583E-01  7.74579280E+00
  15   15   15     Cl   17  --   2.12150485E+02  1.78945304E+01 -1.27125298E-01  7.77297362E+00
  16   16   16     Cl   17  --   2.05019891E+02  1.76304519E+01  4.93692759E-02  7.73699058E+00
  17   17   17     Cl   17  --   2.61851069E+02  1.75913494E+01 -2.85246182E-01  7.70946990E+00
  18   18   18     Cl   17  --   2.07767168E+02  1.75757825E+01 -7.81729068E-01  7.68150725E+00
  19   19   19     Cl   17  --   2.17486284E+02  1.78478384E+01 -3.44906159E-01  7.74465590E+00
  20   20   20     Cl   17  --   2.41434371E+02  1.76022046E+01  1.51584286E-01  7.73800400E+00
  21   21   21     Cl   17  --   2.32788941E+02  1.75213934E+01  1.82478507E-01  7.72884597E+00
  22   22   22     Cl   17  --   2.51333266E+02  1.79304648E+01 -1.45932088E-01  7.70394749E+00
  23   23   23     Cl   17  --   1.94697854E+02  1.73377694E+01  6.77039373E-02  7.64552798E+00
  24   24   24     Cl   17  --   2.42726272E+02  1.75145952E+01 -2.12527441E-01  7.71150560E+00
  25   25   25     Cl   17  --   2.62042372E+02  1.75848218E+01  7.78232872E-02  7.75573186E+00
  26   26   26     Cl   17  --   2.31534620E+02  1.75470050E+01 -1.52907473E-01  7.75377057E+00
  27   27   27     Cu   29  --   1.23903466E+02  2.80285864E+01 -5.72204789E-02  1.04810238E+01
  28   28   28     Zn   30  --   8.44314317E+01  3.19521356E+01  7.14647288E-01  1.09418101E+01
  29   29   29     Zn   30  --   8.67106914E+01  2.81995715E+01  2.30038037E-01  1.09348296E+01
  30   30   30     Zn   30  --   8.82787069E+01  2.86250644E+01  1.59089317E-02  1.09648698E+01
  31   31   31     Se   34  --   2.56485367E+02  3.39179157E+01 -2.66607003E-01  7.11949484E+00
  32   32   32     Se   34  --   2.76337100E+02  4.23375469E+01  8.10637967E-02  7.03581675E+00
  33   33   33     Se   34  --   2.22956581E+02  3.58784142E+01  1.05616616E+00  6.87417208E+00
------------------------------------------------------------------------------------------------
  Sum                            5.81656848E+03  6.31003716E+02  4.51239046E-12  2.38000000E+02
```

critic2 took 13.5 s, reading the grids included, with 16 threads (AMD EPYC).

The basins hold 238.000 of the cell's 238 valence electrons, and fill 861.93 of its 861.93 Å³. An atom's charge is the valence count that the calculation gives it, less the electrons N in its basin. Its radius is that of a sphere of the basin's volume.

| Site | Atoms | Fractional position | Valence | N | Charge (e) | Volume (Å³) | Radius (Å) |
| --- | --- | --- | --- | --- | --- | --- | --- |
| Na1 | 1 | 0.262 0.070 0.638 | 7 | 6.117 | +0.883 | 9.62 | 1.32 |
| Na2 | 1 | 0.432 0.087 0.998 | 7 | 6.111 | +0.889 | 10.41 | 1.35 |
| Na3 | 1 | 0.608 0.444 0.463 | 7 | 6.110 | +0.890 | 10.73 | 1.37 |
| Na4 | 1 | 0.167 0.037 0.322 | 7 | 6.119 | +0.881 | 9.75 | 1.33 |
| Na5 | 1 | 0.637 0.817 0.370 | 7 | 6.108 | +0.892 | 10.38 | 1.35 |
| Zn1 | 1 | 0.250 0.701 0.526 | 12 | 10.942 | +1.058 | 12.51 | 1.44 |
| Zn2 | 1 | 0.916 0.027 0.847 | 12 | 10.935 | +1.065 | 12.85 | 1.45 |
| Zn3 | 1 | 0.687 0.145 0.374 | 12 | 10.965 | +1.035 | 13.08 | 1.46 |
| Si1 | 1 | 0.699 0.354 0.169 | 4 | 1.314 | +2.686 | 5.86 | 1.12 |
| Si2 | 1 | 0.401 0.509 0.741 | 4 | 1.320 | +2.680 | 5.94 | 1.12 |
| Si3 | 1 | 0.898 0.827 0.070 | 4 | 1.300 | +2.700 | 5.73 | 1.11 |
| Cu | 1 | 0.760 0.742 0.665 | 11 | 10.481 | +0.519 | 18.36 | 1.64 |
| Se1 | 1 | 0.995 0.013 0.056 | 6 | 7.120 | -1.120 | 38.01 | 2.09 |
| Se2 | 1 | 0.901 0.315 0.324 | 6 | 7.036 | -1.036 | 40.95 | 2.14 |
| Se3 | 1 | 0.433 0.701 0.721 | 6 | 6.874 | -0.874 | 33.04 | 1.99 |
| Cl1 | 1 | 0.327 0.479 0.901 | 7 | 7.726 | -0.726 | 36.87 | 2.06 |
| Cl2 | 1 | 0.723 0.530 0.162 | 7 | 7.744 | -0.744 | 35.71 | 2.04 |
| Cl3 | 1 | 0.773 0.288 0.014 | 7 | 7.750 | -0.750 | 36.18 | 2.05 |
| Cl4 | 1 | 0.382 0.296 0.163 | 7 | 7.767 | -0.767 | 34.94 | 2.03 |
| Cl5 | 1 | 0.031 0.711 0.977 | 7 | 7.733 | -0.733 | 37.39 | 2.07 |
| Cl6 | 1 | 0.580 0.779 0.036 | 7 | 7.746 | -0.746 | 34.52 | 2.02 |
| Cl7 | 1 | 0.984 0.799 0.244 | 7 | 7.773 | -0.773 | 31.44 | 1.96 |
| Cl8 | 1 | 0.343 0.892 0.489 | 7 | 7.737 | -0.737 | 30.38 | 1.94 |
| Cl9 | 1 | 0.357 0.601 0.377 | 7 | 7.710 | -0.710 | 38.80 | 2.10 |
| Cl10 | 1 | 0.886 0.661 0.508 | 7 | 7.681 | -0.681 | 30.79 | 1.94 |
| Cl11 | 1 | 0.524 0.010 0.228 | 7 | 7.745 | -0.745 | 32.23 | 1.97 |
| Cl12 | 1 | 0.432 0.208 0.471 | 7 | 7.738 | -0.738 | 35.78 | 2.04 |
| Cl13 | 1 | 0.888 0.032 0.480 | 7 | 7.729 | -0.729 | 34.50 | 2.02 |
| Cl14 | 1 | 0.140 0.186 0.824 | 7 | 7.704 | -0.704 | 37.24 | 2.07 |
| Cl15 | 1 | 0.024 0.882 0.737 | 7 | 7.646 | -0.646 | 28.85 | 1.90 |
| Cl16 | 1 | 0.570 0.022 0.800 | 7 | 7.712 | -0.712 | 35.97 | 2.05 |
| Cl17 | 1 | 0.672 0.439 0.723 | 7 | 7.756 | -0.756 | 38.83 | 2.10 |
| Cl18 | 1 | 0.174 0.417 0.618 | 7 | 7.754 | -0.754 | 34.31 | 2.02 |

For an error bar the charges were found again in r²SCAN with lighter settings: 500 eV, a 2×1×1 mesh, a grid of 90×160×162 points and no rVV10.

```
* Integrated atomic properties
# Integrable properties 1 to 4
# Id   cp   ncp   Name  Z   mult     Volume            Pop             Lap          electrons
  1    1    1      Na   11  --   6.52367140E+01  9.95924090E+00  3.10946755E-02  6.11701506E+00
  2    2    2      Na   11  --   7.04339693E+01  1.02976042E+01  1.63412602E-01  6.11062708E+00
  3    3    3      Na   11  --   7.26925773E+01  1.02662602E+01 -1.86362856E-01  6.10867696E+00
  4    4    4      Na   11  --   6.59762955E+01  1.04930531E+01  8.48974555E-02  6.11770463E+00
  5    5    5      Na   11  --   7.03070594E+01  1.01099311E+01  1.09842236E-02  6.10731679E+00
  6    6    6      Si   14  --   4.02016149E+01  1.11997623E+01  1.84847316E-02  1.32918422E+00
  7    7    7      Si   14  --   4.06584226E+01  1.12835700E+01 -5.76608299E-01  1.33452237E+00
  8    8    8      Si   14  --   3.92593543E+01  1.09965552E+01  1.09102561E-01  1.31500835E+00
  9    9    9      Cl   17  --   2.49141399E+02  1.73048129E+01  3.50145536E-02  7.72383139E+00
  10   10   10     Cl   17  --   2.41528755E+02  1.79050311E+01  2.44421598E-01  7.74065511E+00
  11   11   11     Cl   17  --   2.44144647E+02  1.74097779E+01  4.41860361E-02  7.74808312E+00
  12   12   12     Cl   17  --   2.35246124E+02  1.72603506E+01 -1.85616419E-01  7.76206491E+00
  13   13   13     Cl   17  --   2.52084626E+02  1.73739405E+01  1.10126684E+00  7.73071881E+00
  14   14   14     Cl   17  --   2.32409240E+02  1.73711229E+01 -2.07862699E-01  7.74087081E+00
  15   15   15     Cl   17  --   2.12415784E+02  1.72308407E+01 -3.73902020E-01  7.77171459E+00
  16   16   16     Cl   17  --   2.04997778E+02  1.78008163E+01 -9.64040853E-02  7.73759852E+00
  17   17   17     Cl   17  --   2.61653543E+02  1.95796978E+01 -9.90097121E-02  7.70987782E+00
  18   18   18     Cl   17  --   2.07485333E+02  1.72296752E+01  1.50357155E-01  7.68145521E+00
  19   19   19     Cl   17  --   2.17366605E+02  1.75560018E+01  3.52565873E-01  7.74430737E+00
  20   20   20     Cl   17  --   2.41634593E+02  1.75299452E+01  1.79973418E-01  7.73843150E+00
  21   21   21     Cl   17  --   2.32411515E+02  1.84807514E+01  1.11548681E-01  7.72812481E+00
  22   22   22     Cl   17  --   2.51577214E+02  1.70851006E+01  1.02094366E-01  7.70385731E+00
  23   23   23     Cl   17  --   1.94805354E+02  1.77226540E+01 -3.14230627E-01  7.64566568E+00
  24   24   24     Cl   17  --   2.42272905E+02  1.70987841E+01 -9.63238699E-02  7.71150614E+00
  25   25   25     Cl   17  --   2.61440828E+02  1.73940067E+01 -2.31550262E-01  7.75143453E+00
  26   26   26     Cl   17  --   2.31369022E+02  1.75509737E+01 -7.66732165E-02  7.75015862E+00
  27   27   27     Cu   29  --   1.23455180E+02  2.71447861E+01 -2.02792730E-01  1.04792007E+01
  28   28   28     Zn   30  --   8.45194107E+01  2.80372090E+01 -1.98396432E-01  1.09431722E+01
  29   29   29     Zn   30  --   8.66016305E+01  2.81184990E+01 -6.56128948E-02  1.09350237E+01
  30   30   30     Zn   30  --   8.82618737E+01  2.81438101E+01  2.83034205E-02  1.09660224E+01
  31   31   31     Se   34  --   2.56291906E+02  3.39817013E+01 -5.28867645E-01  7.11474135E+00
  32   32   32     Se   34  --   2.75554601E+02  3.35377691E+01 -3.19194366E-03  7.03036227E+00
  33   33   33     Se   34  --   2.23132606E+02  4.21530479E+01  6.75697526E-01  6.87106145E+00
------------------------------------------------------------------------------------------------
  Sum                            5.81656848E+03  6.22607083E+02 -4.03999056E-12  2.37999996E+02
```

critic2 took 11.9 s, reading the grids included, with 16 threads (Intel(R) Xeon(R) Processor).

Then they were found with those settings in the hybrid HSE06.

```
       N       E                     dE             d eps       ncg     rms          rms(c)
DAV:   1    -0.137419634614E+03   -0.13742E+03   -0.26539E+00   960   0.288E+01    0.310E+00
DAV:   2    -0.137478020748E+03   -0.58386E-01   -0.68565E-01   912   0.498E+00    0.328E+00
DAV:   3    -0.137474711669E+03    0.33091E-02   -0.59533E-02  1000   0.192E+00    0.255E+00
DAV:   4    -0.137472529219E+03    0.21824E-02   -0.11399E-02   792   0.890E-01    0.194E+00
DAV:   5    -0.137471888513E+03    0.64071E-03   -0.28847E-03   568   0.345E-01    0.147E+00
DAV:   6    -0.137471668791E+03    0.21972E-03   -0.14923E-03   496   0.179E-01    0.111E+00
DAV:   7    -0.137471575919E+03    0.92872E-04   -0.41961E-04   336   0.152E-01    0.840E-01
DAV:   8    -0.137471538360E+03    0.37559E-04   -0.37000E-04   336   0.131E-01    0.635E-01
DAV:   9    -0.137471534819E+03    0.35413E-05   -0.29356E-04   336   0.125E-01    0.480E-01
DAV:  10    -0.137471543180E+03   -0.83614E-05   -0.22694E-04   336   0.116E-01    0.363E-01
DAV:  11    -0.137471554849E+03   -0.11669E-04   -0.16199E-04   336   0.945E-02    0.275E-01
DAV:  12    -0.137471564834E+03   -0.99849E-05   -0.10945E-04   336   0.867E-02    0.208E-01
DAV:  13    -0.137471572814E+03   -0.79796E-05   -0.77278E-05   336   0.688E-02    0.157E-01
DAV:  14    -0.137471578635E+03   -0.58216E-05   -0.51469E-05   336   0.617E-02
   1 F= -.13747158E+03 E0= -.13747158E+03  d E =-.124388E-23
```

```
* Integrated atomic properties
# Integrable properties 1 to 4
# Id   cp   ncp   Name  Z   mult     Volume            Pop             Lap          electrons
  1    1    1      Na   11  --   6.55224910E+01  9.96204308E+00  2.89630411E-02  6.11964143E+00
  2    2    2      Na   11  --   7.08539825E+01  1.03005901E+01  1.60510484E-01  6.11348371E+00
  3    3    3      Na   11  --   7.31457514E+01  1.02691409E+01 -1.58214533E-01  6.11151905E+00
  4    4    4      Na   11  --   6.63220814E+01  1.04960983E+01  1.05556975E-01  6.12064017E+00
  5    5    5      Na   11  --   7.07513611E+01  1.01122350E+01  1.00905806E-02  6.10957691E+00
  6    6    6      Si   14  --   4.07181074E+01  1.12240960E+01  5.81809629E-03  1.35311540E+00
  7    7    7      Si   14  --   4.10686171E+01  1.13039260E+01 -5.83400034E-01  1.35447719E+00
  8    8    8      Si   14  --   3.97894975E+01  1.10210232E+01  1.11067294E-01  1.33900801E+00
  9    9    9      Cl   17  --   2.49041998E+02  1.73002010E+01 -5.57837586E-03  7.71935927E+00
  10   10   10     Cl   17  --   2.41327918E+02  1.79003751E+01  2.68241100E-01  7.73617611E+00
  11   11   11     Cl   17  --   2.43982411E+02  1.74056588E+01  5.78167289E-02  7.74424711E+00
  12   12   12     Cl   17  --   2.35214865E+02  1.72565541E+01 -1.96472021E-01  7.75853624E+00
  13   13   13     Cl   17  --   2.52384605E+02  1.73699187E+01  1.07615400E+00  7.72688887E+00
  14   14   14     Cl   17  --   2.32437723E+02  1.73670627E+01 -2.24576698E-01  7.73686769E+00
  15   15   15     Cl   17  --   2.12148155E+02  1.72255425E+01 -3.67732540E-01  7.76647518E+00
  16   16   16     Cl   17  --   2.05133553E+02  1.78010320E+01 -8.80684327E-02  7.73792464E+00
  17   17   17     Cl   17  --   2.61755453E+02  1.95810304E+01 -1.38759089E-01  7.71132387E+00
  18   18   18     Cl   17  --   2.07648100E+02  1.72278185E+01  1.36182320E-01  7.67945163E+00
  19   19   19     Cl   17  --   2.17218037E+02  1.75562701E+01  2.89852736E-01  7.74457840E+00
  20   20   20     Cl   17  --   2.41447218E+02  1.75303384E+01  1.88559568E-01  7.73904455E+00
  21   21   21     Cl   17  --   2.32620927E+02  1.84810410E+01  1.12800502E-01  7.72869162E+00
  22   22   22     Cl   17  --   2.51537859E+02  1.70869929E+01  9.38502141E-02  7.70561994E+00
  23   23   23     Cl   17  --   1.95119903E+02  1.77225122E+01 -2.51398221E-01  7.64529317E+00
  24   24   24     Cl   17  --   2.42384435E+02  1.70999573E+01 -1.56191351E-02  7.71265820E+00
  25   25   25     Cl   17  --   2.61891220E+02  1.73895740E+01 -2.37366115E-01  7.74738331E+00
  26   26   26     Cl   17  --   2.31363388E+02  1.75471983E+01 -3.89816599E-02  7.74659294E+00
  27   27   27     Cu   29  --   1.21489520E+02  2.71564812E+01 -2.44761420E-01  1.04908541E+01
  28   28   28     Zn   30  --   8.36431160E+01  2.80235553E+01 -1.93271510E-01  1.09296196E+01
  29   29   29     Zn   30  --   8.56702272E+01  2.81095268E+01 -7.83878470E-02  1.09259457E+01
  30   30   30     Zn   30  --   8.72744550E+01  2.81334504E+01  3.95278683E-02  1.09557329E+01
  31   31   31     Se   34  --   2.56251823E+02  3.39705806E+01 -4.97979238E-01  7.10348956E+00
  32   32   32     Se   34  --   2.75570436E+02  3.35291154E+01 -1.13798865E-02  7.02194838E+00
  33   33   33     Se   34  --   2.23839246E+02  4.21461371E+01  6.46955252E-01  6.86383108E+00
------------------------------------------------------------------------------------------------
  Sum                            5.81656848E+03  6.22607078E+02 -4.85012031E-12  2.37999996E+02
```

The error bar is the root of the sum of the squares of the two changes in each element's mean. It covers the settings and the choice between these two functionals, and not the choice of how to divide space.

| Element | First run (e) | Lighter settings (e) | HSE06 (e) | ± |
| --- | --- | --- | --- | --- |
| Na | +0.887 | +0.888 | +0.885 | 0.003 |
| Zn | +1.053 | +1.052 | +1.063 | 0.011 |
| Si | +2.689 | +2.674 | +2.651 | 0.027 |
| Cu | +0.519 | +0.521 | +0.509 | 0.012 |
| Se | -1.010 | -1.005 | -0.996 | 0.010 |
| Cl | -0.731 | -0.729 | -0.727 | 0.002 |

Hirshfeld's rule divides space otherwise. It shares the density at each point among the atoms in proportion to their free, neutral densities, and usually gives smaller charges. Here it was applied to the smooth valence density of the first run.

```
* Integrated atomic properties
# Integrable properties 1 to 4
# Id   cp   ncp   Name  Z   mult     Volume            Pop             Lap          electrons
  1    1    1      Na   11  --   1.84370139E+02  1.08028805E+01  1.65384580E+00  6.83342602E+00
  2    2    2      Na   11  --   1.76766431E+02  1.07486661E+01  1.59451320E+00  6.81403678E+00
  3    3    3      Na   11  --   1.87581803E+02  1.08150158E+01  1.60636847E+00  6.80558070E+00
  4    4    4      Na   11  --   1.53705566E+02  1.07601909E+01  1.55046545E+00  6.82417043E+00
  5    5    5      Na   11  --   1.76251762E+02  1.07585080E+01  1.67553547E+00  6.80985606E+00
  6    6    6      Si   14  --   1.63734574E+02  1.38278642E+01  2.90390000E+00  3.72898881E+00
  7    7    7      Si   14  --   1.61926405E+02  1.39790682E+01  2.92143844E+00  3.72417838E+00
  8    8    8      Si   14  --   1.51466349E+02  1.36232875E+01  2.89149291E+00  3.72449271E+00
  9    9    9      Cl   17  --   2.11421540E+02  1.72561270E+01 -8.80277623E-01  7.06319085E+00
  10   10   10     Cl   17  --   1.95991957E+02  1.69216888E+01 -9.62965434E-01  7.06030338E+00
  11   11   11     Cl   17  --   1.97134774E+02  1.69032794E+01 -1.04364035E+00  7.04192790E+00
  12   12   12     Cl   17  --   1.85685977E+02  1.69114892E+01 -1.13865397E+00  7.03614092E+00
  13   13   13     Cl   17  --   2.09375864E+02  1.68541423E+01 -8.97290571E-01  7.06689925E+00
  14   14   14     Cl   17  --   1.86785668E+02  1.69995164E+01 -1.00147389E+00  7.05257980E+00
  15   15   15     Cl   17  --   1.65647413E+02  1.71553302E+01 -1.18585304E+00  7.03299280E+00
  16   16   16     Cl   17  --   1.56814741E+02  1.70963937E+01 -9.55477502E-01  7.20512119E+00
  17   17   17     Cl   17  --   1.97741488E+02  1.71185832E+01 -7.98517856E-01  7.23846886E+00
  18   18   18     Cl   17  --   1.58112527E+02  1.70548513E+01 -7.90221656E-01  7.16056891E+00
  19   19   19     Cl   17  --   1.61792970E+02  1.73044759E+01 -1.00101782E+00  7.20351014E+00
  20   20   20     Cl   17  --   1.73888895E+02  1.70641748E+01 -9.78147058E-01  7.20214080E+00
  21   21   21     Cl   17  --   1.70773973E+02  1.69837115E+01 -9.53341435E-01  7.19334437E+00
  22   22   22     Cl   17  --   1.91263512E+02  1.74669377E+01 -7.71806411E-01  7.24202507E+00
  23   23   23     Cl   17  --   1.54942435E+02  1.68588368E+01 -6.47682315E-01  7.16589954E+00
  24   24   24     Cl   17  --   1.77840954E+02  1.70198582E+01 -8.22069034E-01  7.21835777E+00
  25   25   25     Cl   17  --   2.07907635E+02  1.68771474E+01 -1.04726590E+00  7.04640929E+00
  26   26   26     Cl   17  --   1.82812457E+02  1.68389233E+01 -1.08714645E+00  7.04388423E+00
  27   27   27     Cu   29  --   1.53056462E+02  2.84071558E+01  1.56391672E-02  1.08586102E+01
  28   28   28     Zn   30  --   1.34567210E+02  3.27050661E+01  6.64948378E-01  1.16883503E+01
  29   29   29     Zn   30  --   1.43313221E+02  2.89627817E+01  6.06553401E-01  1.16919510E+01
  30   30   30     Zn   30  --   1.39223222E+02  2.93569336E+01  5.41036725E-01  1.16902658E+01
  31   31   31     Se   34  --   1.95286093E+02  3.29799489E+01 -7.65054278E-01  6.20469180E+00
  32   32   32     Se   34  --   2.18649807E+02  4.14653245E+01 -7.08324985E-01  6.18480712E+00
  33   33   33     Se   34  --   1.90734657E+02  3.51255570E+01 -1.89509842E-01  6.14282865E+00
------------------------------------------------------------------------------------------------
  Sum                            5.81656848E+03  6.31003716E+02 -1.06705420E-09  2.38000000E+02
```

critic2 took 23.3 s, reading the grids included, with 16 threads (AMD EPYC).

| Element | Valence | Mean N | Hirshfeld charge (e) | Bader charge (e) |
| --- | --- | --- | --- | --- |
| Na | 7 | 6.817 | +0.183 | +0.887 |
| Zn | 12 | 11.690 | +0.310 | +1.053 |
| Si | 4 | 3.726 | +0.274 | +2.689 |
| Cu | 11 | 10.859 | +0.141 | +0.519 |
| Se | 6 | 6.177 | -0.177 | -1.010 |
| Cl | 7 | 7.126 | -0.126 | -0.731 |

The nominal charges are oxidation states that were assumed with the composition, and not calculated, so they need not be this structure's. Against them the mean Bader charges are Na +0.89 for +1 (89%), Zn +1.05 for +2 (53%), Si +2.69 for +4 (67%), Cu +0.52 for +1 (52%), Se -1.01 for -2 (50%) and Cl -0.73 for -1 (73%).

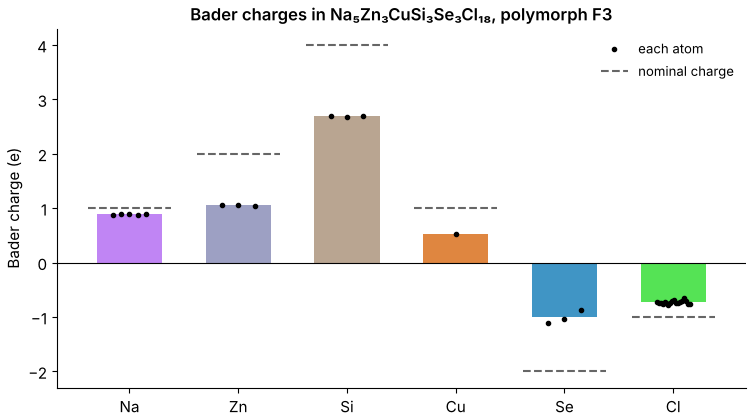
The Bader charge of each atom (dots) and each element's mean (bars), with the assumed nominal charges (dashed).

Neighbours are pairs with no third atom in the sphere that they span, and within 1.2 times either atom's nearest distance, with each distance scaled by the two covalent radii. A contact with under a fifth of the density of the densest one between the same elements is left out, as is one whose line dips twice. Along each pair's straight line the density of all electrons was interpolated, and its least value found. That lies close to the bond critical point of an unbent bond. It is low where closed shells touch, and higher where electrons are shared. Its place divides the distance into two radii.

| Pair | Distance (Å) | In the cell | Least density (e/Å³) | First radius (Å) | Second radius (Å) |
| --- | --- | --- | --- | --- | --- |
| Si3–Se1 | 2.195 | 1 | 0.738 | 0.81 | 1.38 |
| Si1–Se2 | 2.207 | 1 | 0.726 | 0.82 | 1.39 |
| Si2–Se3 | 2.236 | 1 | 0.711 | 0.83 | 1.41 |
| Si2–Cl1 | 2.027 | 1 | 0.758 | 0.75 | 1.28 |
| Si1–Cl2 | 2.030 | 1 | 0.751 | 0.75 | 1.28 |
| Si3–Cl5 | 2.034 | 1 | 0.749 | 0.75 | 1.28 |
| Si3–Cl6 | 2.041 | 1 | 0.738 | 0.76 | 1.29 |
| Si2–Cl18 | 2.053 | 1 | 0.718 | 0.76 | 1.29 |
| Si1–Cl3 | 2.056 | 1 | 0.717 | 0.76 | 1.30 |
| Si2–Cl17 | 2.064 | 1 | 0.705 | 0.74 | 1.32 |
| Si1–Cl4 | 2.068 | 1 | 0.697 | 0.74 | 1.32 |
| Si3–Cl7 | 2.092 | 1 | 0.664 | 0.75 | 1.34 |
| Cu–Se3 | 2.304 | 1 | 0.540 | 1.06 | 1.24 |
| Zn2–Cl16 | 2.229 | 1 | 0.541 | 1.00 | 1.23 |
| Zn2–Cl14 | 2.248 | 1 | 0.526 | 1.01 | 1.24 |
| Zn1–Cl9 | 2.266 | 1 | 0.506 | 1.02 | 1.25 |
| Zn3–Cl13 | 2.273 | 1 | 0.496 | 1.02 | 1.25 |
| Zn2–Cl15 | 2.288 | 1 | 0.480 | 1.03 | 1.26 |
| Zn3–Cl11 | 2.291 | 1 | 0.478 | 1.03 | 1.26 |
| Zn3–Cl12 | 2.300 | 1 | 0.468 | 1.03 | 1.26 |
| Zn1–Cl8 | 2.302 | 1 | 0.464 | 1.04 | 1.27 |
| Zn1–Cl10 | 2.326 | 1 | 0.441 | 1.05 | 1.28 |
| Cu–Cl15 | 2.237 | 1 | 0.516 | 1.03 | 1.21 |
| Cu–Cl10 | 2.298 | 1 | 0.452 | 1.06 | 1.24 |
| Zn3–Se2 | 2.405 | 1 | 0.469 | 1.08 | 1.32 |
| Zn1–Se3 | 2.431 | 1 | 0.448 | 1.09 | 1.34 |
| Zn2–Se1 | 2.450 | 1 | 0.420 | 1.10 | 1.35 |
| Na2–Cl16 | 2.683 | 1 | 0.110 | 1.10 | 1.58 |
| Na1–Cl16 | 2.702 | 1 | 0.097 | 1.11 | 1.59 |
| Na5–Cl8 | 2.703 | 1 | 0.104 | 1.11 | 1.59 |
| Na1–Cl14 | 2.738 | 1 | 0.098 | 1.12 | 1.62 |
| Na4–Cl11 | 2.741 | 1 | 0.097 | 1.12 | 1.62 |
| Na4–Cl13 | 2.744 | 1 | 0.097 | 1.13 | 1.62 |
| Na3–Cl9 | 2.747 | 1 | 0.096 | 1.13 | 1.62 |
| Na1–Cl8 | 2.774 | 1 | 0.085 | 1.14 | 1.64 |
| Na4–Cl12 | 2.796 | 1 | 0.084 | 1.15 | 1.65 |
| Na1–Cl13 | 2.820 | 1 | 0.075 | 1.16 | 1.66 |
| Na1–Cl12 | 2.841 | 1 | 0.073 | 1.16 | 1.68 |
| Na3–Cl12 | 2.841 | 1 | 0.076 | 1.16 | 1.68 |
| Na3–Cl10 | 2.873 | 1 | 0.067 | 1.18 | 1.70 |
| Na4–Cl8 | 2.873 | 1 | 0.069 | 1.18 | 1.70 |
| Na5–Cl7 | 2.873 | 1 | 0.066 | 1.18 | 1.70 |
| Na1–Cl15 | 2.892 | 1 | 0.065 | 1.19 | 1.71 |
| Na2–Cl11 | 2.894 | 1 | 0.066 | 1.16 | 1.74 |
| Na4–Cl7 | 2.908 | 1 | 0.061 | 1.19 | 1.72 |
| Na5–Cl9 | 2.915 | 1 | 0.066 | 1.17 | 1.75 |
| Na5–Cl13 | 2.915 | 1 | 0.064 | 1.17 | 1.75 |
| Na2–Cl3 | 2.971 | 1 | 0.054 | 1.19 | 1.78 |
| Na5–Cl11 | 2.972 | 1 | 0.056 | 1.19 | 1.78 |
| Na2–Cl14 | 2.980 | 1 | 0.058 | 1.19 | 1.79 |
| Na5–Cl10 | 2.996 | 1 | 0.052 | 1.20 | 1.80 |
| Na3–Cl17 | 3.008 | 1 | 0.050 | 1.20 | 1.80 |
| Na2–Cl4 | 3.077 | 1 | 0.042 | 1.23 | 1.85 |
| Na2–Se1 | 3.031 | 1 | 0.068 | 1.18 | 1.85 |
| Na3–Se2 | 3.126 | 1 | 0.062 | 1.19 | 1.94 |
| Na4–Se1 | 3.139 | 1 | 0.051 | 1.22 | 1.91 |
| Na4–Zn3 | 3.406 | 1 | 0.045 | 1.29 | 2.11 |
| Na5–Zn1 | 3.473 | 1 | 0.043 | 1.32 | 2.15 |
| Na1–Na4 | 3.646 | 1 | 0.027 | 1.53 | 2.11 |

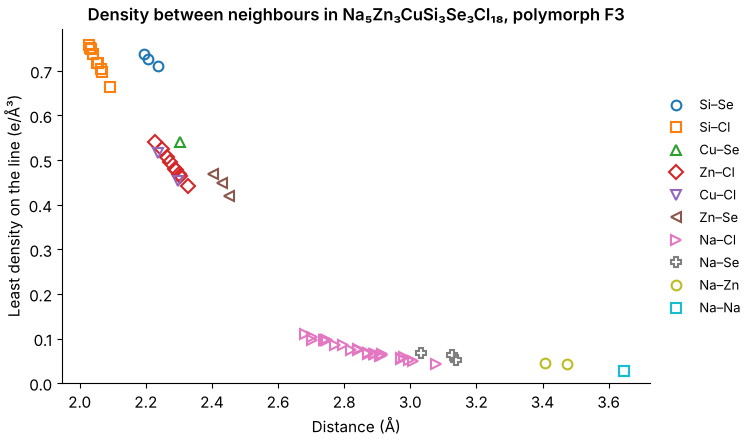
The least electron density on the straight line between each pair of neighbours, against their distance.

This is the density in e/Å³ along the densest contact of each pair of elements, against the share of the way from the first atom to the second.

| Share | Si–Se, 2.19 Å | Si–Cl, 2.03 Å | Cu–Se, 2.30 Å | Zn–Cl, 2.23 Å | Cu–Cl, 2.24 Å | Zn–Se, 2.40 Å | Na–Cl, 2.68 Å | Na–Se, 3.03 Å | Na–Zn, 3.41 Å | Na–Na, 3.65 Å |
| --- | --- | --- | --- | --- | --- | --- | --- | --- | --- | --- |
| 0.15 | 13.8 | 18.4 | 28.1 | 32.6 | 30.4 | 26.5 | 7.53 | 5.02 | 3.22 | 2.43 |
| 0.20 | 3.92 | 5.72 | 11.2 | 12.7 | 12.6 | 9.26 | 2.63 | 1.52 | 0.846 | 0.588 |
| 0.25 | 1.39 | 1.95 | 4.21 | 4.71 | 4.87 | 3.26 | 0.921 | 0.476 | 0.24 | 0.157 |
| 0.30 | 0.829 | 0.963 | 1.75 | 1.91 | 2.01 | 1.33 | 0.345 | 0.167 | 0.0846 | 0.0541 |
| 0.35 | 0.74 | 0.765 | 0.903 | 0.942 | 0.978 | 0.708 | 0.157 | 0.0809 | 0.0485 | 0.0314 |
| 0.40 | 0.746 | 0.779 | 0.614 | 0.615 | 0.613 | 0.509 | 0.111 | 0.0687 | 0.0454 | 0.0272 |
| 0.45 | 0.772 | 0.86 | 0.54 | 0.541 | 0.517 | 0.469 | 0.127 | 0.0876 | 0.052 | 0.0272 |
| 0.50 | 0.82 | 0.984 | 0.574 | 0.591 | 0.559 | 0.506 | 0.183 | 0.129 | 0.0635 | 0.0277 |
| 0.55 | 0.895 | 1.16 | 0.677 | 0.733 | 0.702 | 0.601 | 0.286 | 0.199 | 0.0803 | 0.0277 |
| 0.60 | 1.01 | 1.38 | 0.837 | 0.96 | 0.933 | 0.748 | 0.457 | 0.311 | 0.106 | 0.0282 |
| 0.65 | 1.21 | 1.65 | 1.07 | 1.27 | 1.25 | 0.962 | 0.729 | 0.485 | 0.152 | 0.0325 |
| 0.70 | 1.71 | 1.92 | 1.52 | 1.64 | 1.64 | 1.33 | 1.13 | 0.748 | 0.261 | 0.0548 |
| 0.75 | 3.5 | 2.26 | 2.87 | 2 | 2.02 | 2.38 | 1.63 | 1.17 | 0.567 | 0.156 |
| 0.80 | 10.7 | 3.89 | 8.4 | 2.83 | 2.82 | 6.77 | 2.12 | 2.33 | 1.72 | 0.585 |
| 0.85 | 37 | 14.3 | 30.9 | 9.08 | 8.92 | 26.1 | 3.96 | 9 | 7.08 | 2.42 |

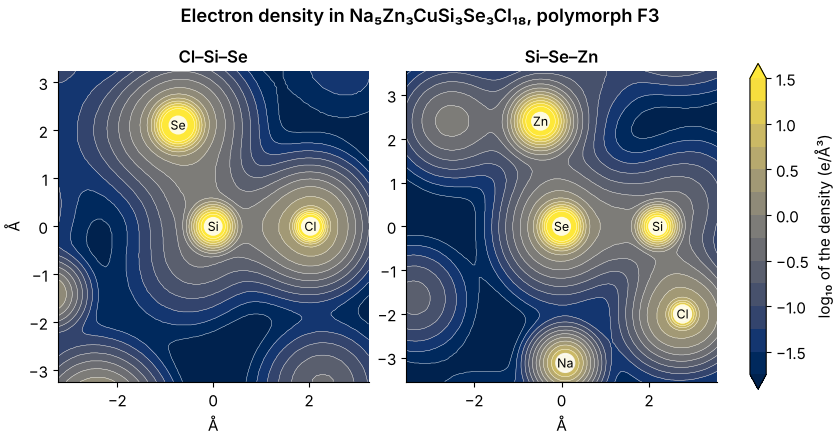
The density of all electrons in planes through Cl–Si–Se and Si–Se–Zn, with contours a quarter of a decade apart. Atoms within 0.35 Å of a plane are labelled.

The electron localisation function, ELF, is near 1 where electrons pair, 0.5 in a uniform gas, and near 0 between closed shells. It was found from the smooth valence orbitals on a grid of 40×70×70 points, so it is only qualitative near a nucleus, and means nothing inside the cores. These are its values along the same lines.

| Share | Si–Se | Si–Cl | Cu–Se | Zn–Cl | Cu–Cl | Zn–Se | Na–Cl | Na–Se | Na–Zn | Na–Na |
| --- | --- | --- | --- | --- | --- | --- | --- | --- | --- | --- |
| 0.25 | 0.80 | 0.57 | 0.11 | 0.07 | 0.10 | 0.10 | 0.33 | 0.29 | 0.15 | 0.10 |
| 0.30 | 0.88 | 0.75 | 0.16 | 0.14 | 0.15 | 0.17 | 0.18 | 0.07 | 0.02 | 0.01 |
| 0.35 | 0.91 | 0.82 | 0.17 | 0.18 | 0.15 | 0.20 | 0.03 | 0.01 | 0.01 | 0.01 |
| 0.40 | 0.91 | 0.86 | 0.18 | 0.19 | 0.13 | 0.23 | 0.01 | 0.03 | 0.02 | 0.01 |
| 0.45 | 0.90 | 0.87 | 0.33 | 0.27 | 0.19 | 0.39 | 0.15 | 0.27 | 0.04 | 0.02 |
| 0.50 | 0.89 | 0.87 | 0.58 | 0.47 | 0.42 | 0.64 | 0.52 | 0.66 | 0.06 | 0.02 |
| 0.55 | 0.87 | 0.86 | 0.77 | 0.72 | 0.69 | 0.80 | 0.78 | 0.84 | 0.07 | 0.02 |
| 0.60 | 0.84 | 0.85 | 0.86 | 0.83 | 0.82 | 0.86 | 0.86 | 0.88 | 0.10 | 0.01 |
| 0.65 | 0.79 | 0.83 | 0.88 | 0.85 | 0.87 | 0.87 | 0.89 | 0.91 | 0.11 | 0.01 |
| 0.70 | 0.73 | 0.78 | 0.87 | 0.84 | 0.86 | 0.85 | 0.90 | 0.91 | 0.12 | 0.01 |
| 0.75 | 0.64 | 0.67 | 0.83 | 0.79 | 0.82 | 0.80 | 0.89 | 0.91 | 0.16 | 0.10 |

| Pair | Mean ELF where the density is least |
| --- | --- |
| Si–Se | 0.91 |
| Si–Cl | 0.84 |
| Cu–Se | 0.38 |
| Zn–Cl | 0.24 |
| Cu–Cl | 0.22 |
| Zn–Se | 0.37 |
| Na–Cl | 0.02 |
| Na–Se | 0.02 |
| Na–Zn | 0.02 |
| Na–Na | 0.01 |

Only the outer shell of Si counts in this ELF, which raises it beside that element even where a bond is ionic. A high value there doesn't show covalent bonding.

Its maxima above 0.6 that lie over 0.45 Å from every nucleus mark bonding pairs, lone pairs, or the closed outer shell of an anion or a cation. One this close to a heavy atom can lie inside its core. In a void with almost no density the function is unreliable. Those over 0.5 Å beyond the nearest atom's covalent radius aren't listed. This is the highest beside each site.

| Nearest site | ELF | Fractional position | Distance (Å) | Next nearest | Its distance (Å) |
| --- | --- | --- | --- | --- | --- |
| Se3 | 0.94 | 0.400 0.743 0.786 | 0.93 | Si2 | 2.73 |
| Se2 | 0.93 | 0.025 0.300 0.300 | 0.92 | Si1 | 2.62 |
| Se1 | 0.92 | 0.900 0.057 0.086 | 0.94 | Si3 | 2.66 |
| Si2 | 0.92 | 0.425 0.586 0.729 | 0.90 | Se3 | 1.34 |
| Cl17 | 0.91 | 0.650 0.371 0.729 | 0.79 | Si2 | 2.43 |
| Cl6 | 0.91 | 0.550 0.714 0.014 | 0.77 | Si3 | 2.44 |
| Cl7 | 0.91 | 0.025 0.743 0.257 | 0.75 | Si3 | 2.53 |
| Cl1 | 0.91 | 0.325 0.414 0.914 | 0.78 | Si2 | 2.44 |
| Cl3 | 0.91 | 0.900 0.300 0.014 | 0.82 | Si1 | 2.46 |
| Cl5 | 0.91 | 0.150 0.729 0.986 | 0.77 | Si3 | 2.40 |
| Cl4 | 0.91 | 0.325 0.329 0.114 | 0.78 | Si1 | 2.40 |
| Cl2 | 0.91 | 0.675 0.543 0.100 | 0.78 | Si1 | 2.39 |
| Si3 | 0.91 | 0.925 0.900 0.057 | 0.87 | Se1 | 1.34 |
| Si1 | 0.91 | 0.775 0.329 0.229 | 0.89 | Se2 | 1.33 |
| Cl18 | 0.91 | 0.150 0.357 0.643 | 0.77 | Si2 | 2.37 |
| Cl15 | 0.91 | 0.100 0.857 0.786 | 0.80 | Zn2 | 2.55 |
| Cl10 | 0.91 | 0.825 0.600 0.486 | 0.77 | Na3 | 2.12 |
| Cl14 | 0.90 | 0.100 0.243 0.843 | 0.78 | Zn2 | 2.64 |
| Cl9 | 0.90 | 0.250 0.586 0.329 | 0.83 | Zn1 | 2.59 |
| Cl13 | 0.90 | 0.825 0.971 0.486 | 0.78 | Na5 | 2.28 |
| Cl16 | 0.90 | 0.525 0.957 0.786 | 0.77 | Zn2 | 2.55 |
| Cl12 | 0.90 | 0.425 0.271 0.457 | 0.77 | Na3 | 2.19 |
| Cl8 | 0.90 | 0.350 0.943 0.543 | 0.83 | Na1 | 1.99 |
| Cl11 | 0.90 | 0.525 0.043 0.171 | 0.78 | Na2 | 2.15 |

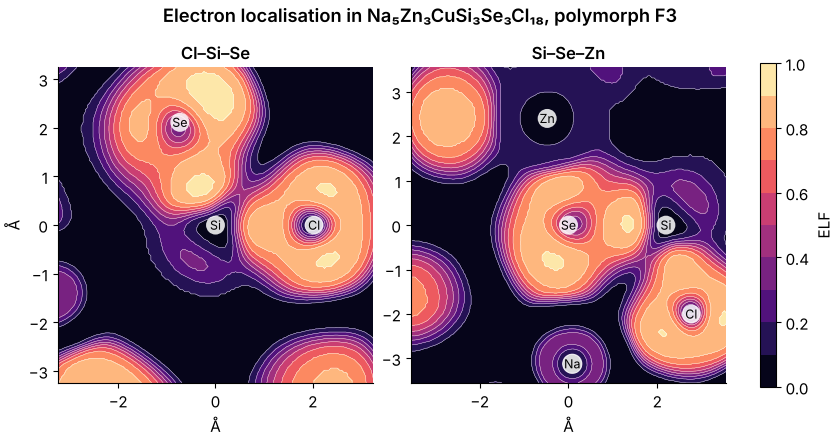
The electron localisation function of the valence electrons in planes through Cl–Si–Se and Si–Se–Zn. Atoms within 0.35 Å of a plane are labelled, and values inside their cores mean nothing. Any specks or ragged edges where the density is low are numerical noise.

VASP averages an electron's electrostatic energy in the smooth density over a small sphere round each nucleus. Between atoms of one element, a lower energy tends to bind the core electrons more tightly. It isn't a core level, which also feels exchange and correlation, and the true shape of the atom's own shells inside its sphere. So calculated core levels can split by more or less. These are VASP's values in eV, with the atoms in order of atomic number.

```
 average (electrostatic) potential at core
       1 -51.7003       2 -52.2170       3 -52.4747       4 -52.2148       5 -52.2996
       6 -92.4916       7 -92.5042       8 -92.4489       9-152.7471      10-152.7690
      11-152.9769      12-153.0487      13-152.7574      14-152.7924      15-153.1593
      16-151.7254      17-151.6518      18-152.3981      19-151.9040      20-151.9416
      21-151.8434      22-151.3796      23-151.9361      24-151.5419      25-153.0443
      26-152.9543      27 -61.5133      28 -72.0649      29 -71.8155      30 -72.0732
      31 -60.3118      32 -60.4337      33 -60.7027
```

| Site | Energy at the core (eV) | Below the element's mean (eV) | Madelung potential of the Bader charges (V) | Of the nominal charges (V) |
| --- | --- | --- | --- | --- |
| Na1 | -51.700 | -0.48 | -8.88 | -11.01 |
| Na2 | -52.217 | +0.04 | -6.80 | -8.48 |
| Na3 | -52.475 | +0.29 | -6.17 | -7.43 |
| Na4 | -52.215 | +0.03 | -6.78 | -8.45 |
| Na5 | -52.300 | +0.12 | -7.11 | -8.06 |
| Zn1 | -72.065 | +0.08 | -9.50 | -17.14 |
| Zn2 | -71.816 | -0.17 | -10.30 | -18.10 |
| Zn3 | -72.073 | +0.09 | -8.95 | -16.63 |
| Si1 | -92.492 | +0.01 | -20.77 | -31.03 |
| Si2 | -92.504 | +0.02 | -20.57 | -30.86 |
| Si3 | -92.449 | -0.03 | -20.83 | -30.86 |
| Cu | -61.513 | 0.00 | -5.10 | -9.78 |
| Se1 | -60.312 | -0.17 | +13.08 | +21.14 |
| Se2 | -60.434 | -0.05 | +11.64 | +20.04 |
| Se3 | -60.703 | +0.22 | +10.80 | +20.95 |
| Cl1 | -152.747 | +0.38 | +8.03 | +12.05 |
| Cl2 | -152.769 | +0.40 | +9.00 | +13.13 |
| Cl3 | -152.977 | +0.61 | +8.87 | +12.61 |
| Cl4 | -153.049 | +0.68 | +9.71 | +13.18 |
| Cl5 | -152.757 | +0.39 | +8.75 | +12.75 |
| Cl6 | -152.792 | +0.43 | +9.23 | +12.93 |
| Cl7 | -153.159 | +0.79 | +9.97 | +13.67 |
| Cl8 | -151.725 | -0.64 | +6.32 | +8.88 |
| Cl9 | -151.652 | -0.71 | +6.15 | +9.08 |
| Cl10 | -152.398 | +0.03 | +6.51 | +10.22 |
| Cl11 | -151.904 | -0.46 | +8.07 | +10.94 |
| Cl12 | -151.942 | -0.42 | +6.56 | +9.01 |
| Cl13 | -151.843 | -0.52 | +6.29 | +9.01 |
| Cl14 | -151.380 | -0.99 | +4.73 | +7.33 |
| Cl15 | -151.936 | -0.43 | +5.32 | +8.85 |
| Cl16 | -151.542 | -0.82 | +5.74 | +8.23 |
| Cl17 | -153.044 | +0.68 | +9.38 | +13.44 |
| Cl18 | -152.954 | +0.59 | +9.04 | +12.71 |

The Madelung potentials are Ewald sums over point charges at the other nuclei. A higher one binds electrons more tightly, but it leaves out the atom's own charge and the shapes of its neighbours, so it need not follow small shifts. Their energy, E = ½ Σ qV, is -5.59 eV per atom with the Bader charges and -12.88 with the nominal ones.

## Thermal expansion and heat capacity of polymorph F3

The phonons here are calculated in the learned interatomic potential that was used for the structure search.

A harmonic crystal doesn't expand. A real one does because its frequencies change with strain, so that straining it can lower the phonons' free energy at the cost of some elastic energy. Two routes are taken. The first expands to first order about the static structure, which gives every direction. The second finds the least of the free energy over several volumes, which also gives the bulk modulus against temperature, but it keeps the static shape of the cell at each volume. Neither includes the change of frequency that the phonons' own amplitudes bring.

Polymorph F3's values are those of ordering F3-1 (P1, 33 atoms) alone. It stands for 100% of the weight at 300 K, which is its own and that of any other orderings that weren't calculated and are assigned to it. It is periodic, so disorder among the sites isn't included.

### Polymorph F3

The ordering (P1, 33 atoms) was taken from DFT and relaxed again in the learned potential, since phonons need a structure at rest in the forces that are used. Its volume went from 26.119 to 26.498 Å³ per atom, a change of 1.4%, and the furthest that an atom moved within the cell was 0.090 Å. The conventional cell is then a = 6.543, b = 11.635 and c = 11.718 Å, with α = 93.3°, β = 97.4° and γ = 97.5°.

The force constants come from moving each of the 33 atoms of the primitive cell by ±0.02 Å along three axes, in a supercell of 1419 atoms whose shortest repeat is 36.2 Å. On a mesh of 12×6×6 wave vectors, which avoids Γ, the frequencies reach 18.30 THz and average 5.44 THz. The lowest is 0.13 THz, so none is imaginary.

The mesh's modes are spread as follows, per atom of the crystal. Each mode is divided among the elements by their shares of its kinetic energy.

| Frequency (THz) | All | Na | Si | Cl | Cu | Zn | Se |
| --- | --- | --- | --- | --- | --- | --- | --- |
| 0.00 to 0.61 | 0.0342 | 0.0025 | 0.0022 | 0.0180 | 0.0015 | 0.0037 | 0.0064 |
| 0.61 to 1.22 | 0.2426 | 0.0164 | 0.0129 | 0.1392 | 0.0125 | 0.0212 | 0.0405 |
| 1.22 to 1.83 | 0.2946 | 0.0233 | 0.0112 | 0.1700 | 0.0201 | 0.0276 | 0.0424 |
| 1.83 to 2.44 | 0.2861 | 0.0629 | 0.0069 | 0.1436 | 0.0168 | 0.0319 | 0.0240 |
| 2.44 to 3.05 | 0.2235 | 0.0570 | 0.0024 | 0.1135 | 0.0107 | 0.0313 | 0.0086 |
| 3.05 to 3.66 | 0.2360 | 0.0620 | 0.0030 | 0.1414 | 0.0026 | 0.0207 | 0.0062 |
| 3.66 to 4.27 | 0.2640 | 0.0652 | 0.0043 | 0.1640 | 0.0032 | 0.0150 | 0.0123 |
| 4.27 to 4.88 | 0.1214 | 0.0315 | 0.0012 | 0.0717 | 0.0003 | 0.0104 | 0.0064 |
| 4.88 to 5.49 | 0.1496 | 0.0387 | 0.0024 | 0.0773 | 0.0029 | 0.0089 | 0.0195 |
| 5.49 to 6.10 | 0.1957 | 0.0519 | 0.0098 | 0.0996 | 0.0043 | 0.0075 | 0.0226 |
| 6.10 to 6.71 | 0.1963 | 0.0349 | 0.0176 | 0.1097 | 0.0027 | 0.0076 | 0.0238 |
| 6.71 to 7.32 | 0.0895 | 0.0044 | 0.0058 | 0.0335 | 0.0008 | 0.0133 | 0.0318 |
| 7.32 to 7.93 | 0.0303 | 0.0003 | 0.0001 | 0.0133 | 0.0094 | 0.0043 | 0.0029 |
| 7.93 to 8.54 | 0.1212 | 0.0021 | 0.0002 | 0.0859 | 0.0003 | 0.0313 | 0.0014 |
| 8.54 to 9.15 | 0.1177 | 0.0010 | 0.0002 | 0.0871 | 0.0028 | 0.0257 | 0.0009 |
| 9.15 to 9.76 | 0.0035 | 0.0001 | 0.0000 | 0.0025 | 0.0000 | 0.0009 | 0.0000 |
| 9.76 to 10.37 | 0.0303 | 0.0002 | 0.0000 | 0.0189 | 0.0000 | 0.0111 | 0.0001 |
| 10.37 to 10.98 | 0.0909 | 0.0000 | 0.0096 | 0.0638 | 0.0000 | 0.0001 | 0.0174 |
| 15.25 to 15.86 | 0.0303 | 0.0001 | 0.0206 | 0.0087 | 0.0000 | 0.0000 | 0.0008 |
| 15.86 to 16.47 | 0.0445 | 0.0000 | 0.0308 | 0.0115 | 0.0000 | 0.0001 | 0.0021 |
| 16.47 to 17.08 | 0.0683 | 0.0001 | 0.0459 | 0.0209 | 0.0000 | 0.0001 | 0.0014 |
| 17.08 to 17.69 | 0.0394 | 0.0000 | 0.0265 | 0.0120 | 0.0000 | 0.0000 | 0.0008 |
| 17.69 to 18.30 | 0.0902 | 0.0001 | 0.0594 | 0.0303 | 0.0000 | 0.0000 | 0.0004 |

#### Heat capacity and entropy

With x = hν/kT, a mode adds k·x²eˣ/(eˣ − 1)² to the heat capacity, k[x/(eˣ − 1) − ln(1 − e⁻ˣ)] to the entropy, and hν/2 + kT ln(1 − e⁻ˣ) to the free energy. These are averaged over the mesh, and given per atom. The mean square frequency is 49.42 THz², which corresponds to a Debye temperature of (h/k)·√(5⟨ν²⟩/3) = 436 K.

| T (K) | Free energy (meV) | Energy (meV) | Entropy (k) | Cv (k) | Cv (J/(g K)) |
| --- | --- | --- | --- | --- | --- |
| 0 | 33.73 | 33.73 | 0.0000 | 0.0000 | 0.0000 |
| 30 | 33.40 | 34.38 | 0.3795 | 0.6491 | 0.1335 |
| 40 | 32.98 | 35.05 | 0.6026 | 0.9094 | 0.1871 |
| 50 | 32.36 | 35.94 | 0.8309 | 1.1415 | 0.2348 |
| 75 | 29.96 | 38.92 | 1.3862 | 1.6009 | 0.3293 |
| 100 | 26.42 | 42.73 | 1.8931 | 1.9191 | 0.3948 |
| 125 | 21.84 | 47.12 | 2.3467 | 2.1425 | 0.4407 |
| 150 | 16.34 | 51.92 | 2.7524 | 2.3050 | 0.4741 |
| 200 | 2.94 | 62.36 | 3.4479 | 2.5219 | 0.5187 |
| 250 | −13.20 | 73.54 | 4.0261 | 2.6554 | 0.5462 |
| 300 | −31.63 | 85.18 | 4.5185 | 2.7422 | 0.5641 |
| 350 | −52.04 | 97.13 | 4.9459 | 2.8011 | 0.5762 |
| 400 | −74.18 | 109.29 | 5.3228 | 2.8425 | 0.5847 |
| 450 | −97.86 | 121.61 | 5.6594 | 2.8726 | 0.5909 |
| 500 | −122.91 | 134.03 | 5.9633 | 2.8949 | 0.5955 |
| 600 | −176.65 | 159.12 | 6.4940 | 2.9253 | 0.6017 |
| 700 | −234.60 | 184.42 | 6.9465 | 2.9443 | 0.6056 |
| 800 | −296.20 | 209.85 | 7.3405 | 2.9569 | 0.6082 |
| 900 | −360.99 | 235.37 | 7.6894 | 2.9658 | 0.6100 |
| 1000 | −428.62 | 260.96 | 8.0022 | 2.9721 | 0.6114 |

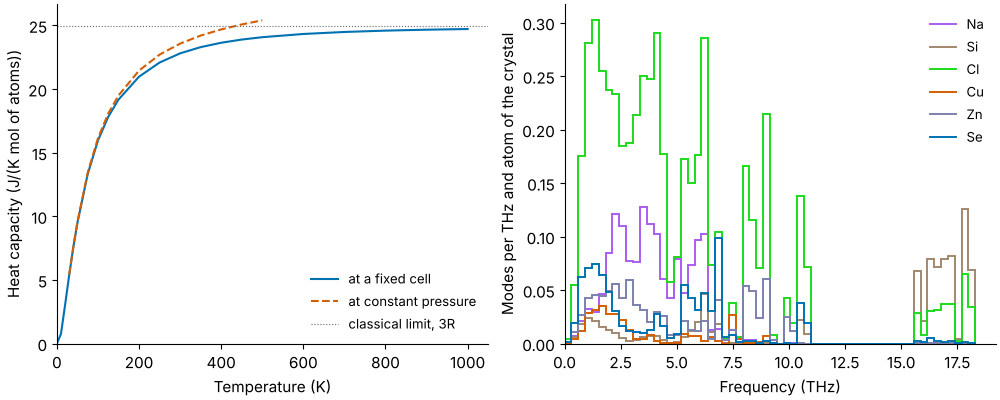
The lattice's heat capacity in F3 (left), and the density of the phonons from which it comes, divided among the elements by their shares of each mode's kinetic energy (right). The curve at constant pressure ends before the strain from warming passes 1.7% in the mean or 3% in one direction.

#### Stiffness

The cell was strained by ±0.6% in each of the six Voigt directions, with shears as engineering strains, and its atoms were relaxed each time. x, y and z are the Cartesian axes in which the conventional cell's unit vectors are a = (1.000, 0.000, 0.000), b = (−0.131, 0.991, 0.000), c = (−0.130, −0.074, 0.989). Stresses are in GPa, and positive in tension.

| Strain | xx | yy | zz | yz | xz | xy | Energy (meV/atom) | Largest shift (Å) |
| --- | --- | --- | --- | --- | --- | --- | --- | --- |
| +xx | 0.120 | 0.042 | 0.037 | 0.002 | −0.008 | 0.002 | 0.063 | 0.026 |
| −xx | −0.124 | −0.045 | −0.040 | −0.003 | 0.008 | −0.001 | 0.062 | 0.027 |
| +yy | 0.042 | 0.123 | 0.044 | −0.007 | −0.007 | 0.009 | 0.062 | 0.028 |
| −yy | −0.046 | −0.133 | −0.048 | 0.007 | 0.008 | −0.011 | 0.068 | 0.028 |
| +zz | 0.037 | 0.044 | 0.111 | −0.006 | 0.007 | −0.003 | 0.058 | 0.026 |
| −zz | −0.040 | −0.048 | −0.117 | 0.007 | −0.008 | 0.004 | 0.058 | 0.026 |
| +yz | 0.002 | −0.008 | −0.007 | 0.035 | −0.004 | −0.004 | 0.020 | 0.017 |
| −yz | −0.003 | 0.007 | 0.006 | −0.035 | 0.004 | 0.004 | 0.020 | 0.016 |
| +xz | −0.009 | −0.008 | 0.007 | −0.004 | 0.034 | 0.004 | 0.020 | 0.024 |
| −xz | 0.007 | 0.008 | −0.009 | 0.004 | −0.034 | −0.003 | 0.020 | 0.024 |
| +xy | 0.001 | 0.010 | −0.003 | −0.004 | 0.003 | 0.023 | 0.014 | 0.023 |
| −xy | −0.002 | −0.010 | 0.003 | 0.004 | −0.003 | −0.022 | 0.011 | 0.023 |

Each column of the stiffness is the difference between two such stresses over 0.012. So C₁₁ = (0.120 − (−0.124))/0.012 = 20.4 GPa. Making the matrix symmetric and giving it the relaxed structure's symmetry changes no entry by more than 0.1 GPa.

| C (GPa) | xx | yy | zz | yz | xz | xy |
| --- | --- | --- | --- | --- | --- | --- |
| xx | 20.4 | 7.3 | 6.4 | 0.4 | −1.3 | 0.3 |
| yy | 7.3 | 21.3 | 7.7 | −1.2 | −1.3 | 1.6 |
| zz | 6.4 | 7.7 | 19.0 | −1.1 | 1.3 | −0.5 |
| yz | 0.4 | −1.2 | −1.1 | 5.8 | −0.7 | −0.7 |
| xz | −1.3 | −1.3 | 1.3 | −0.7 | 5.7 | 0.6 |
| xy | 0.3 | 1.6 | −0.5 | −0.7 | 0.6 | 3.8 |

Its least eigenvalue is 3.1 GPa, so it resists every strain. Its inverse is the compliance S, and one over the sum of S's upper left nine entries is the static bulk modulus under even pressure, 11.3 GPa.

#### Grüneisen parameters

The force constants were calculated again in each of the twelve strained cells. A mode with eigenvector e and angular frequency ω then has γᵢ = −⟨e|∂D/∂εᵢ|e⟩/(2ω²) = −∂ln ω/∂εᵢ, where D is the dynamical matrix, and its volume parameter is the mean of γ along x, y and z. The optical modes at Γ are these. Modes within 0.005 THz share their mean. No separate long-range electric term is added to the phonons, so the splitting of longitudinal from transverse optical modes is missing at Γ and rough near it.

| Mode | THz | Mostly | γ xx | γ yy | γ zz | γ volume |
| --- | --- | --- | --- | --- | --- | --- |
| 4 | 0.75 | Cl 65% | 3.49 | 0.17 | 1.93 | 1.86 |
| 5 | 0.84 | Cl 60% | 2.12 | 1.24 | 0.04 | 1.13 |
| 6 | 0.90 | Cl 65% | 0.37 | −0.33 | 0.40 | 0.15 |
| 7 | 0.98 | Cl 38% | 1.26 | 1.33 | 2.06 | 1.55 |
| 8 | 1.02 | Cl 71% | 3.83 | 2.09 | 1.50 | 2.47 |
| 9 | 1.12 | Cl 57% | 0.75 | −0.41 | 1.12 | 0.49 |
| 10 | 1.14 | Cl 76% | 2.06 | 3.69 | 1.30 | 2.35 |
| 11 | 1.22 | Cl 55% | 2.14 | 1.02 | 1.19 | 1.45 |
| 12 | 1.28 | Cl 58% | 1.63 | 3.37 | 2.14 | 2.38 |
| 13 | 1.32 | Cl 88% | 2.66 | 3.92 | 1.13 | 2.57 |
| 14 | 1.39 | Cl 49% | 0.88 | 2.45 | 1.78 | 1.70 |
| 15 | 1.54 | Cl 42% | 1.22 | 1.25 | 1.41 | 1.30 |
| 16 | 1.67 | Cl 47% | 0.63 | 1.56 | 1.61 | 1.26 |
| 17 | 1.74 | Cl 65% | 0.35 | 2.61 | 1.70 | 1.55 |
| 18 | 1.78 | Cl 54% | 0.57 | 1.66 | 2.75 | 1.66 |
| 19 | 1.83 | Cl 54% | 1.29 | 2.63 | 1.27 | 1.73 |
| 20 | 1.88 | Cl 62% | 1.28 | 1.89 | 1.35 | 1.51 |
| 21 | 1.92 | Cl 48% | 1.37 | 1.71 | 1.42 | 1.50 |
| 22 | 1.96 | Cl 41% | 0.65 | 2.52 | 0.28 | 1.15 |
| 23 | 2.08 | Cl 54% | 0.96 | 0.62 | 0.85 | 0.81 |
| 24 | 2.14 | Cl 65% | 0.66 | 1.62 | 1.77 | 1.35 |
| 25 | 2.25 | Cl 57% | 0.30 | 1.23 | 1.43 | 0.99 |
| 26 | 2.31 | Cl 45% | 0.60 | 0.90 | 1.60 | 1.03 |
| 27 | 2.37 | Na 51% | 0.62 | −0.07 | 3.25 | 1.27 |
| 28 | 2.43 | Cl 58% | 1.15 | 1.88 | 2.02 | 1.68 |
| 29 | 2.48 | Cl 45% | 0.33 | 0.81 | 1.57 | 0.90 |
| 30 | 2.57 | Cl 50% | 0.60 | 0.84 | 1.32 | 0.92 |
| 31 | 2.67 | Cl 48% | 0.21 | 1.05 | 1.31 | 0.86 |
| 32 | 2.68 | Cl 61% | 1.06 | 1.41 | 0.48 | 0.98 |
| 33 | 2.84 | Cl 61% | 0.77 | 0.01 | 1.55 | 0.78 |
| 34 | 2.88 | Cl 62% | 0.53 | 1.16 | 0.90 | 0.86 |
| 35 | 2.95 | Cl 48% | 0.32 | 1.54 | 1.20 | 1.02 |
| 36 | 2.97 | Cl 43% | 0.24 | 1.96 | 0.47 | 0.89 |
| 37 | 3.17 | Cl 57% | 0.40 | 1.88 | 1.05 | 1.11 |
| 38 | 3.23 | Cl 46% | 0.51 | 1.21 | 0.71 | 0.81 |
| 39 | 3.31 | Cl 53% | 0.21 | 0.87 | 0.73 | 0.60 |
| 40 | 3.45 | Cl 66% | 0.78 | 1.60 | 1.30 | 1.23 |
| 41 | 3.49 | Cl 55% | 0.19 | 0.39 | 0.97 | 0.52 |
| 42 | 3.53 | Cl 50% | 0.50 | 1.05 | 0.49 | 0.68 |
| 43 | 3.58 | Cl 68% | 0.53 | 1.15 | 1.20 | 0.96 |
| 44 | 3.67 | Cl 75% | 0.50 | 0.96 | 0.74 | 0.73 |
| 45 | 3.77 | Cl 64% | 0.58 | 1.11 | 0.50 | 0.73 |
| 46 | 3.78 | Cl 50% | 1.04 | 1.35 | 1.56 | 1.32 |
| 47 | 3.86 | Cl 57% | 0.23 | 0.63 | 1.21 | 0.69 |
| 48 | 3.90 | Cl 61% | 0.53 | 1.05 | 0.50 | 0.69 |
| 49 | 4.03 | Cl 53% | 0.00 | 0.88 | 0.93 | 0.60 |
| 50 | 4.07 | Cl 74% | 0.63 | 1.14 | 0.54 | 0.77 |
| 51 | 4.12 | Cl 69% | 0.79 | 0.92 | 1.38 | 1.03 |
| 52 | 4.23 | Cl 58% | 0.26 | 1.03 | 0.35 | 0.55 |
| 53 | 4.31 | Cl 61% | 0.65 | 1.60 | 0.79 | 1.01 |
| 54 | 4.35 | Cl 67% | 0.37 | 1.41 | 0.89 | 0.89 |
| 55 | 4.44 | Cl 62% | 0.97 | 1.28 | 1.13 | 1.13 |
| 56 | 4.70 | Cl 50% | 1.18 | 1.04 | 1.53 | 1.25 |
| 57 | 4.87 | Na 52% | 1.84 | 0.87 | 2.77 | 1.83 |
| 58 | 5.05 | Cl 51% | 0.77 | 2.06 | 1.23 | 1.35 |
| 59 | 5.22 | Cl 47% | 0.82 | 0.93 | 0.22 | 0.66 |
| 60 | 5.38 | Cl 56% | 0.79 | 0.64 | 0.57 | 0.67 |
| 61 | 5.42 | Cl 57% | 0.84 | 0.73 | 0.61 | 0.73 |
| 62 | 5.49 | Cl 57% | 0.20 | 0.26 | 0.27 | 0.24 |
| 63 | 5.56 | Cl 51% | 0.46 | 0.46 | 0.19 | 0.37 |
| 64 | 5.68 | Cl 53% | 0.72 | 0.38 | 0.53 | 0.54 |
| 65 | 5.76 | Cl 53% | 0.80 | 0.37 | 0.66 | 0.61 |
| 66 | 5.88 | Na 59% | 1.33 | −0.01 | 1.08 | 0.80 |
| 67 | 6.02 | Cl 52% | 0.96 | 0.24 | 0.77 | 0.66 |
| 68 | 6.10 | Cl 51% | 0.59 | 0.03 | 0.55 | 0.39 |
| 69 | 6.15 | Cl 65% | 0.22 | 0.09 | 0.25 | 0.19 |
| 70 | 6.20 | Cl 55% | 0.41 | 0.40 | 0.60 | 0.47 |
| 71 | 6.21 | Cl 67% | 0.55 | 0.09 | 0.62 | 0.42 |
| 72 | 6.35 | Cl 48% | 0.92 | 0.00 | 0.68 | 0.53 |
| 73 | 6.39 | Cl 63% | 0.34 | 0.61 | 0.48 | 0.48 |
| 74 | 6.46 | Cl 55% | 0.49 | 0.28 | 0.21 | 0.33 |
| 75 | 6.70 | Se 38% | 0.06 | 0.28 | 0.17 | 0.17 |
| 76 | 6.84 | Cl 41% | 0.35 | 0.25 | 0.55 | 0.38 |
| 77 | 6.98 | Se 40% | 0.33 | 0.19 | 0.32 | 0.28 |
| 78 | 7.54 | Cl 45% | 1.05 | 0.54 | 0.46 | 0.68 |
| 79 | 7.95 | Cl 77% | 0.82 | 0.18 | 0.09 | 0.37 |
| 80 | 8.09 | Cl 74% | 0.81 | 0.13 | 0.14 | 0.36 |
| 81 | 8.28 | Cl 64% | 0.32 | 0.65 | 0.30 | 0.42 |
| 82 | 8.44 | Cl 68% | 0.40 | 0.49 | 0.37 | 0.42 |
| 83 | 8.79 | Cl 72% | 0.54 | 0.39 | 0.11 | 0.35 |
| 84 | 8.88 | Cl 74% | 0.77 | 0.58 | 0.31 | 0.55 |
| 85 | 9.04 | Cl 71% | 0.77 | 0.48 | 0.52 | 0.59 |
| 86 | 9.07 | Cl 82% | 0.67 | 0.39 | 0.21 | 0.42 |
| 87 | 9.83 | Cl 64% | 0.84 | 0.65 | 0.47 | 0.65 |
| 88 | 10.49 | Cl 69% | 0.11 | 0.16 | 0.05 | 0.11 |
| 89 | 10.63 | Cl 70% | 0.03 | 0.09 | 0.14 | 0.08 |
| 90 | 10.71 | Cl 72% | 0.06 | 0.15 | 0.13 | 0.11 |
| 91 | 15.68 | Si 68% | −0.06 | 0.04 | 0.34 | 0.10 |
| 92 | 16.28 | Si 69% | 0.06 | 0.06 | −0.05 | 0.03 |
| 93 | 16.33 | Si 70% | 0.07 | 0.05 | −0.03 | 0.03 |
| 94 | 16.62 | Si 65% | −0.12 | 0.00 | 0.08 | −0.01 |
| 95 | 16.87 | Si 67% | −0.03 | 0.07 | 0.20 | 0.08 |
| 96 | 17.23 | Si 67% | −0.03 | 0.05 | −0.01 | 0.00 |
| 97 | 17.66 | Si 66% | 0.06 | 0.09 | 0.08 | 0.08 |
| 98 | 17.91 | Si 66% | 0.07 | 0.09 | 0.09 | 0.08 |
| 99 | 18.19 | Si 67% | 0.04 | 0.09 | 0.04 | 0.06 |

Over the whole mesh, with the branches numbered by frequency at each wave vector:

| Branch | Range (THz) | Mean γ | Its standard deviation | Heat capacity at 300 K (k) | Mostly |
| --- | --- | --- | --- | --- | --- |
| 1 | 0.13 to 0.71 | 1.19 | 0.83 | 0.999 | Cl 55% |
| 2 | 0.16 to 0.83 | 1.55 | 0.80 | 0.999 | Cl 54% |
| 3 | 0.30 to 0.94 | 1.43 | 0.66 | 0.999 | Cl 52% |
| 4 | 0.70 to 1.01 | 1.43 | 0.58 | 0.998 | Cl 54% |
| 5 | 0.76 to 1.06 | 1.32 | 0.52 | 0.998 | Cl 55% |
| 6 | 0.82 to 1.13 | 1.54 | 0.46 | 0.998 | Cl 59% |
| 7 | 0.90 to 1.17 | 1.51 | 0.32 | 0.998 | Cl 57% |
| 8 | 1.00 to 1.22 | 1.80 | 0.30 | 0.997 | Cl 61% |
| 9 | 1.07 to 1.27 | 1.80 | 0.41 | 0.997 | Cl 63% |
| 10 | 1.15 to 1.32 | 1.87 | 0.34 | 0.997 | Cl 61% |
| 11 | 1.19 to 1.38 | 1.77 | 0.35 | 0.996 | Cl 62% |
| 12 | 1.25 to 1.44 | 1.69 | 0.50 | 0.996 | Cl 60% |
| 13 | 1.30 to 1.49 | 1.72 | 0.41 | 0.996 | Cl 60% |
| 14 | 1.35 to 1.55 | 1.74 | 0.35 | 0.995 | Cl 58% |
| 15 | 1.45 to 1.61 | 1.60 | 0.37 | 0.995 | Cl 52% |
| 16 | 1.55 to 1.67 | 1.53 | 0.24 | 0.994 | Cl 52% |
| 17 | 1.62 to 1.74 | 1.54 | 0.27 | 0.994 | Cl 58% |
| 18 | 1.68 to 1.80 | 1.55 | 0.27 | 0.994 | Cl 57% |
| 19 | 1.74 to 1.88 | 1.58 | 0.24 | 0.993 | Cl 57% |
| 20 | 1.81 to 1.91 | 1.44 | 0.25 | 0.993 | Cl 55% |
| 21 | 1.88 to 2.00 | 1.25 | 0.28 | 0.992 | Cl 51% |
| 22 | 1.96 to 2.07 | 1.24 | 0.26 | 0.991 | Cl 50% |
| 23 | 2.06 to 2.12 | 1.11 | 0.19 | 0.991 | Cl 51% |
| 24 | 2.11 to 2.18 | 1.16 | 0.22 | 0.990 | Cl 51% |
| 25 | 2.15 to 2.26 | 0.99 | 0.18 | 0.990 | Cl 51% |
| 26 | 2.22 to 2.34 | 1.15 | 0.25 | 0.989 | Cl 47% |
| 27 | 2.27 to 2.40 | 1.13 | 0.16 | 0.989 | Cl 49% |
| 28 | 2.31 to 2.45 | 1.23 | 0.23 | 0.988 | Cl 51% |
| 29 | 2.37 to 2.57 | 1.00 | 0.19 | 0.987 | Cl 43% |
| 30 | 2.47 to 2.62 | 1.00 | 0.24 | 0.986 | Cl 49% |
| 31 | 2.54 to 2.71 | 1.10 | 0.35 | 0.985 | Cl 48% |
| 32 | 2.60 to 2.74 | 1.01 | 0.26 | 0.985 | Cl 50% |
| 33 | 2.69 to 2.84 | 1.05 | 0.20 | 0.984 | Cl 54% |
| 34 | 2.82 to 2.93 | 1.05 | 0.18 | 0.983 | Cl 53% |
| 35 | 2.89 to 2.99 | 0.91 | 0.22 | 0.982 | Cl 55% |
| 36 | 2.98 to 3.14 | 0.92 | 0.26 | 0.981 | Cl 55% |
| 37 | 3.12 to 3.23 | 0.83 | 0.21 | 0.979 | Cl 62% |
| 38 | 3.17 to 3.28 | 0.91 | 0.33 | 0.978 | Cl 61% |
| 39 | 3.26 to 3.35 | 0.74 | 0.19 | 0.977 | Cl 61% |
| 40 | 3.33 to 3.47 | 0.91 | 0.17 | 0.976 | Cl 62% |
| 41 | 3.45 to 3.52 | 0.60 | 0.23 | 0.975 | Cl 54% |
| 42 | 3.50 to 3.58 | 0.64 | 0.21 | 0.974 | Cl 58% |
| 43 | 3.56 to 3.64 | 0.82 | 0.16 | 0.973 | Cl 59% |
| 44 | 3.63 to 3.72 | 0.91 | 0.17 | 0.972 | Cl 63% |
| 45 | 3.67 to 3.81 | 0.92 | 0.18 | 0.971 | Cl 61% |
| 46 | 3.78 to 3.89 | 0.92 | 0.20 | 0.969 | Cl 57% |
| 47 | 3.85 to 3.93 | 0.86 | 0.18 | 0.968 | Cl 62% |
| 48 | 3.90 to 4.01 | 0.83 | 0.13 | 0.967 | Cl 64% |
| 49 | 3.99 to 4.08 | 0.75 | 0.10 | 0.966 | Cl 64% |
| 50 | 4.04 to 4.14 | 0.79 | 0.13 | 0.965 | Cl 63% |
| 51 | 4.11 to 4.20 | 0.95 | 0.19 | 0.964 | Cl 64% |
| 52 | 4.18 to 4.28 | 0.87 | 0.20 | 0.963 | Cl 62% |
| 53 | 4.23 to 4.38 | 0.79 | 0.14 | 0.962 | Cl 61% |
| 54 | 4.33 to 4.44 | 0.90 | 0.13 | 0.960 | Cl 63% |
| 55 | 4.44 to 4.53 | 1.16 | 0.13 | 0.958 | Cl 64% |
| 56 | 4.56 to 4.82 | 1.18 | 0.22 | 0.955 | Cl 53% |
| 57 | 4.85 to 4.97 | 1.48 | 0.16 | 0.950 | Na 47% |
| 58 | 5.04 to 5.20 | 1.14 | 0.16 | 0.946 | Cl 47% |
| 59 | 5.22 to 5.32 | 0.71 | 0.08 | 0.943 | Cl 56% |
| 60 | 5.31 to 5.43 | 0.61 | 0.12 | 0.941 | Cl 55% |
| 61 | 5.42 to 5.47 | 0.61 | 0.05 | 0.939 | Cl 55% |
| 62 | 5.48 to 5.54 | 0.46 | 0.12 | 0.938 | Cl 54% |
| 63 | 5.52 to 5.61 | 0.47 | 0.12 | 0.937 | Cl 51% |
| 64 | 5.66 to 5.71 | 0.81 | 0.16 | 0.934 | Cl 46% |
| 65 | 5.77 to 5.85 | 0.54 | 0.09 | 0.931 | Cl 56% |
| 66 | 5.88 to 5.97 | 0.88 | 0.06 | 0.929 | Na 45% |
| 67 | 6.02 to 6.09 | 0.57 | 0.12 | 0.925 | Cl 52% |
| 68 | 6.08 to 6.14 | 0.29 | 0.06 | 0.924 | Cl 57% |
| 69 | 6.12 to 6.17 | 0.33 | 0.13 | 0.923 | Cl 57% |
| 70 | 6.17 to 6.23 | 0.41 | 0.08 | 0.922 | Cl 61% |
| 71 | 6.21 to 6.31 | 0.47 | 0.06 | 0.920 | Cl 55% |
| 72 | 6.29 to 6.38 | 0.50 | 0.07 | 0.919 | Cl 56% |
| 73 | 6.37 to 6.45 | 0.47 | 0.05 | 0.917 | Cl 54% |
| 74 | 6.46 to 6.51 | 0.33 | 0.02 | 0.915 | Cl 53% |
| 75 | 6.70 to 6.79 | 0.21 | 0.02 | 0.909 | Cl 38% |
| 76 | 6.81 to 6.87 | 0.34 | 0.02 | 0.906 | Cl 40% |
| 77 | 6.98 to 7.03 | 0.28 | 0.02 | 0.902 | Se 38% |
| 78 | 7.54 to 7.64 | 0.68 | 0.01 | 0.885 | Cl 44% |
| 79 | 7.96 to 8.08 | 0.39 | 0.04 | 0.873 | Cl 74% |
| 80 | 8.08 to 8.19 | 0.37 | 0.03 | 0.870 | Cl 74% |
| 81 | 8.21 to 8.31 | 0.42 | 0.02 | 0.866 | Cl 68% |
| 82 | 8.38 to 8.52 | 0.38 | 0.03 | 0.861 | Cl 68% |
| 83 | 8.74 to 8.85 | 0.49 | 0.08 | 0.850 | Cl 72% |
| 84 | 8.86 to 9.02 | 0.38 | 0.12 | 0.846 | Cl 71% |
| 85 | 9.03 to 9.09 | 0.52 | 0.05 | 0.842 | Cl 75% |
| 86 | 9.07 to 9.29 | 0.50 | 0.04 | 0.840 | Cl 78% |
| 87 | 9.84 to 10.10 | 0.60 | 0.03 | 0.812 | Cl 62% |
| 88 | 10.47 to 10.50 | 0.10 | 0.00 | 0.795 | Cl 69% |
| 89 | 10.63 to 10.64 | 0.08 | 0.00 | 0.790 | Cl 70% |
| 90 | 10.68 to 10.72 | 0.11 | 0.00 | 0.788 | Cl 72% |
| 91 | 15.64 to 15.80 | 0.11 | 0.00 | 0.606 | Si 68% |
| 92 | 16.13 to 16.35 | 0.04 | 0.01 | 0.587 | Si 70% |
| 93 | 16.33 to 16.58 | 0.02 | 0.02 | 0.578 | Si 69% |
| 94 | 16.62 to 16.84 | 0.03 | 0.02 | 0.567 | Si 66% |
| 95 | 16.86 to 17.15 | 0.06 | 0.01 | 0.558 | Si 67% |
| 96 | 17.24 to 17.44 | 0.03 | 0.02 | 0.547 | Si 68% |
| 97 | 17.66 to 17.84 | 0.07 | 0.01 | 0.531 | Si 66% |
| 98 | 17.83 to 18.06 | 0.08 | 0.02 | 0.526 | Si 66% |
| 99 | 18.18 to 18.30 | 0.05 | 0.01 | 0.515 | Si 66% |

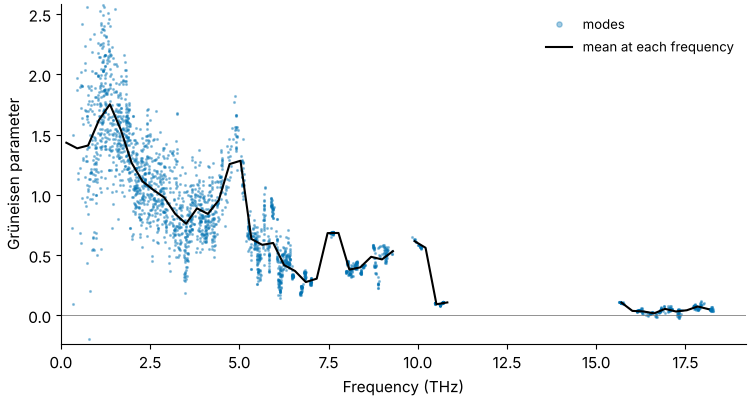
The volume Grüneisen parameters of 2,500 modes of F3 picked at random from the mesh, of which 10 lie outside the plot. A positive one softens as the crystal swells. Modes with a negative one hold 0.4% of the heat capacity at 300 K.

#### Expansion to first order

Warming at a fixed cell builds up a thermal pressure, positive in compression, whose slope with temperature is Σ c·γᵢ/V over the modes, where c is a mode's heat capacity. Letting the cell yield turns that into α = S·Σ c·γ/V. At 300 K, Cv = 2.7422 k per atom and V = 26.498 Å³ per atom, so Cv/V = 1.4288 MPa/K.

| Direction | γ, weighted by heat capacity | Thermal pressure's slope (MPa/K) | α (10⁻⁶/K) |
| --- | --- | --- | --- |
| xx | 0.733 | 1.048 | 19.06 |
| yy | 0.979 | 1.398 | 40.57 |
| zz | 0.972 | 1.388 | 51.43 |
| yz | −0.065 | −0.093 | −7.09 |
| xz | −0.160 | −0.228 | −36.22 |
| xy | −0.063 | −0.090 | −31.94 |

The first three add up to a volume coefficient of 111.1×10⁻⁶/K, and the shears are engineering strains. The tensor's principal values are 3.9, 46.9, 60.3×10⁻⁶/K. Zero-point motion alone swells the static cell by 0.88% in volume. The heat capacity at constant pressure adds T·V·α·C·α, which is 0.0921 k per atom at 300 K.

| T (K) | γ = αBV/Cv | α along a (10⁻⁶/K) | along b | along c | α volume | Volume over the static one (%) | Cp (J/(K mol of atoms)) |
| --- | --- | --- | --- | --- | --- | --- | --- |
| 30 | 1.395 | 5.73 | 20.61 | 21.43 | 41.72 | 0.935 | 5.410 |
| 40 | 1.302 | 6.96 | 26.46 | 27.80 | 54.56 | 0.983 | 7.589 |
| 50 | 1.230 | 8.10 | 30.56 | 33.01 | 64.68 | 1.043 | 9.538 |
| 75 | 1.110 | 10.93 | 36.40 | 41.97 | 81.92 | 1.228 | 13.420 |
| 100 | 1.041 | 13.31 | 39.31 | 47.06 | 92.07 | 1.447 | 16.137 |
| 125 | 0.996 | 15.05 | 40.99 | 50.04 | 98.35 | 1.685 | 18.069 |
| 150 | 0.964 | 16.29 | 42.06 | 51.90 | 102.42 | 1.937 | 19.495 |
| 200 | 0.922 | 17.79 | 43.30 | 53.98 | 107.13 | 2.462 | 21.446 |
| 250 | 0.896 | 18.60 | 43.96 | 55.06 | 109.61 | 3.004 | 22.701 |
| 300 | 0.879 | 19.07 | 44.35 | 55.68 | 111.06 | 3.556 | 23.566 |
| 350 | 0.867 | 19.37 | 44.59 | 56.08 | 111.98 | 4.114 | 24.197 |
| 400 | 0.860 | 19.56 | 44.76 | 56.34 | 112.59 | 4.676 | 24.681 |
| 450 | 0.854 | 19.70 | 44.88 | 56.53 | 113.02 | 5.240 | 25.070 |
| 500 | 0.850 | 19.80 | 44.96 | 56.66 | 113.33 | 5.806 | 25.395 |

Under 30 K the mesh is too coarse for the few modes that count. By 600 K the strain from warming has passed 1.7% in the mean or 3% in one direction, and a theory of first order gives no value.

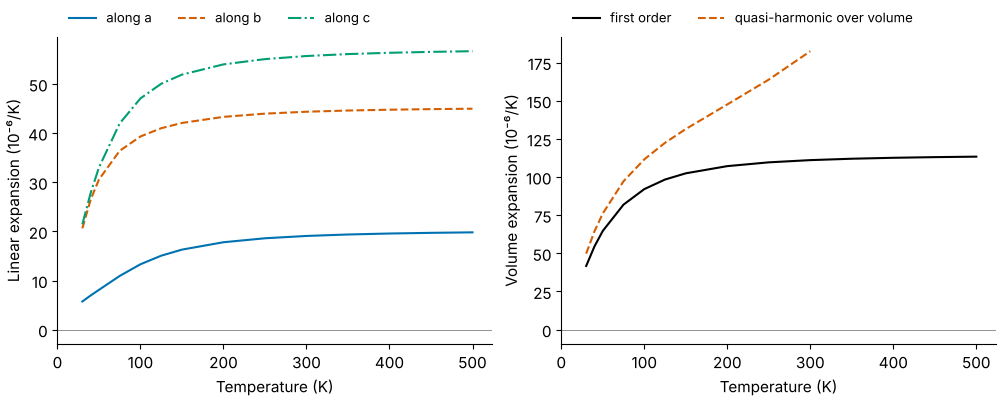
The coefficients of thermal expansion of F3, along the conventional cell's axes to first order (left) and of its volume (right). The first-order curves end before the strain from warming passes 1.7% in the mean or 3% in one direction. The quasi-harmonic curve ends where its least free energy leaves the volumes in the fit, or at 1,000 K.

#### The quasi-harmonic approximation over volume

At each of these volumes the cell's shape and the atoms were relaxed in the static potential, and the phonons were calculated again. Energies are in meV per atom, the static one being measured from the static minimum.

| Change (%) | Volume (Å³/atom) | Static energy | Static pressure (GPa) | Lowest mode (THz) | Mean (THz) | Phonons' free energy at 0 K | 300 K | 600 K | 900 K | In the fit |
| --- | --- | --- | --- | --- | --- | --- | --- | --- | --- | --- |
| −3.5 | 25.570 | 1.26 | 0.457 | 0.14 | 5.537 | 34.35 | −29.24 | −171.98 | −354.03 | yes |
| −2.0 | 25.968 | 0.40 | 0.246 | 0.13 | 5.490 | 34.06 | −30.39 | −174.23 | −357.39 | yes |
| −1.0 | 26.233 | 0.10 | 0.118 | 0.13 | 5.463 | 33.89 | −31.00 | −175.40 | −359.13 | yes |
| 0.0 | 26.498 | 0.00 | 0.000 | 0.13 | 5.437 | 33.73 | −31.63 | −176.65 | −360.99 | yes |
| 1.0 | 26.763 | 0.09 | −0.108 | 0.13 | 5.410 | 33.56 | −32.31 | −177.97 | −362.97 | yes |
| 2.0 | 27.028 | 0.35 | −0.207 | 0.13 | 5.384 | 33.40 | −33.02 | −179.36 | −365.04 | yes |
| 3.5 | 27.425 | 1.04 | −0.340 | 0.12 | 5.347 | 33.17 | −34.09 | −181.46 | −368.19 | yes |
| 5.0 | 27.823 | 2.02 | −0.453 | 0.12 | 5.313 | 32.96 | −35.16 | −183.55 | −371.30 | yes |
| 7.0 | 28.353 | 3.43 | −0.377 | 0.11 | 5.341 | 33.14 | −35.36 | −184.00 | −371.99 | no |
| 9.5 | 29.015 | 5.22 | −0.487 | 0.10 | 5.307 | 32.92 | −36.39 | −186.02 | −375.01 | no |

Modes that are imaginary or under 0.1 THz are left out of the sums, and take their entropy with them. So the fit uses the longest run of volumes round the static one in which a real lowest mode keeps a third of its frequency, the share that is left out changes by under 0.05%, the cell relaxed, and the results lie on smooth curves.

The static energy is fitted by a third-order Birch–Murnaghan curve, which gives the calculated pressures within 0.01 GPa, and the phonons' free energy by a parabola, which misses it at 300 K by at most 0.094 meV per atom. Their sum F is least at the equilibrium volume. There B = V·∂²F/∂V², α = (∂s/∂V)/B with s the entropy, and Cp = Cv + T·V·B·α².

| T (K) | Volume (Å³/atom) | B (GPa) | α volume (10⁻⁶/K) | The same to first order | Cp (J/(K mol of atoms)) |
| --- | --- | --- | --- | --- | --- |
| 0 | 26.7364 | 10.9 | 0.0 | 0.0 | 0.000 |
| 50 | 26.7877 | 10.6 | 76.1 | 64.7 | 9.632 |
| 75 | 26.8462 | 10.3 | 97.2 | 81.9 | 13.521 |
| 100 | 26.9166 | 10.0 | 111.6 | 92.1 | 16.247 |
| 125 | 26.9960 | 9.7 | 122.4 | 98.3 | 18.192 |
| 150 | 27.0816 | 9.4 | 131.4 | 102.4 | 19.640 |
| 200 | 27.2713 | 8.8 | 147.5 | 107.1 | 21.663 |
| 250 | 27.4842 | 8.2 | 163.8 | 109.6 | 23.041 |
| 300 | 27.7229 | 7.5 | 182.4 | 111.1 | 24.096 |

By 350 K the least free energy has left the volumes in the fit, and no value is given.

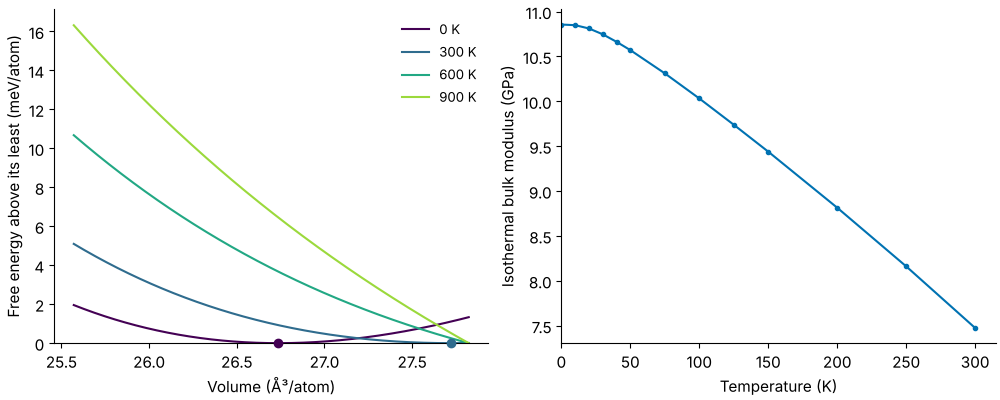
The fitted quasi-harmonic free energy of F3 against volume, each curve measured from its own lowest value, with a dot on each minimum that lies inside the range (left). The bulk modulus is the curvature at the minimum (right).

#### Error bars

The first-order calculation was repeated with a supercell of 660 atoms, a mesh of 8×4×4 and strains of ±1.0%. Its lowest mode is 0.15 THz. At 300 K the two runs give the following.

| Run | α along a (10⁻⁶/K) | along b | along c | α volume | γ = αBV/Cv | Static B (GPa) | Cp (J/(K mol of atoms)) | Entropy (J/(K mol of atoms)) |
| --- | --- | --- | --- | --- | --- | --- | --- | --- |
| Main | 19.07 | 44.35 | 55.68 | 111.06 | 0.88 | 11.31 | 23.57 | 37.57 |
| Repeated | 23.41 | 45.91 | 52.86 | 115.33 | 0.91 | 11.30 | 23.60 | 37.58 |

The fit over volume was repeated without an outer volume.

| Fit | B (GPa) | α volume (10⁻⁶/K) |
| --- | --- | --- |
| All volumes | 7.47 | 182.42 |
| Without the smallest | 6.32 | 228.94 |

| Value | Source | Arithmetic | Change |
| --- | --- | --- | --- |
| Volume expansion, first order (10⁻⁶/K) | supercell, mesh and strain | 115.33 − 111.06 | 4.27 |
| Volume expansion, first order (10⁻⁶/K) | the two theories | 182.42 − 111.06 | 71.36 |
| Volume expansion, quasi-harmonic over volume (10⁻⁶/K) | the two theories | 111.06 − 182.42 | −71.36 |
| Volume expansion, quasi-harmonic over volume (10⁻⁶/K) | the fit's range | 228.94 − 182.42 | 46.52 |
| Grüneisen parameter, αBV/Cv | supercell, mesh and strain | 0.91 − 0.88 | 0.03 |
| Grüneisen parameter, αBV/Cv | the two theories | 71.36 × 0.0079, which is BV/Cv in 10⁶ K | 0.56 |
| Cp (J/(K mol of atoms)) | supercell, mesh and strain | 23.60 − 23.57 | 0.03 |
| Cp (J/(K mol of atoms)) | the expansion's bar | 2 × 71.49/111.06 × 0.77, which is Cp − Cv | 0.99 |
| Vibrational entropy (J/(K mol of atoms)) | supercell, mesh and strain | 37.58 − 37.57 | 0.01 |
| Static bulk modulus (GPa) | supercell, mesh and strain | 11.30 − 11.31 | −0.01 |
| Bulk modulus, quasi-harmonic over volume (GPa) | the fit's range | 6.32 − 7.47 | −1.15 |

A value's bar is the root of the sum of the squares of its changes, and at least one in the last place that is printed.

### The polymorph's values

| At 300 K | Value | Error bar | The bar covers |
| --- | --- | --- | --- |
| Volume expansion, first order (10⁻⁶/K) | 111.1 | ±71.5 | supercell, mesh and strain; the two theories |
| Volume expansion, quasi-harmonic over volume (10⁻⁶/K) | 182.4 | ±85.2 | the two theories; the fit's range |
| Grüneisen parameter, αBV/Cv | 0.88 | ±0.56 | supercell, mesh and strain; the two theories |
| Cp (J/(K mol of atoms)) | 23.57 | ±0.99 | supercell, mesh and strain; the expansion's bar |
| Vibrational entropy (J/(K mol of atoms)) | 37.57 | ±0.01 | supercell, mesh and strain |
| Static bulk modulus (GPa) | 11.3 | ±0.1 | supercell, mesh and strain |
| Bulk modulus, quasi-harmonic over volume (GPa) | 7.5 | ±1.1 | the fit's range |
| Cp (J/(g K)) | 0.583 | ±0.025 | supercell, mesh and strain; the expansion's bar |
| Debye temperature of the hot limit, from the mean square frequency (K) | 436 | not calculated | nothing |

The linear expansion of F3 at 300 K, to first order and in 10⁻⁶/K, is:

| Run | Along a | Along b | Along c | Least principal value | Middle | Greatest |
| --- | --- | --- | --- | --- | --- | --- |
| Main | 19.1 | 44.3 | 55.7 | 3.9 | 46.9 | 60.3 |
| Repeated with other settings | 23.4 | 45.9 | 52.9 | 10.5 | 47.3 | 57.6 |

As a test, six supercells were drawn from the harmonic phonons' own distribution of displacements, with zero-point motion. This is the rms force that the harmonic constants miss in them, as a share of the whole, at the first of 100, 300 and 600 K where it passes 40%. The test's supercell is smaller than the phonons', and has harmonic constants of its own. A large share need not shift an element's mean frequency much.

| T (K) | All atoms of F3 | Na | Si | Cl | Cu | Zn | Se |
| --- | --- | --- | --- | --- | --- | --- | --- |
| 300 | 43% | 62% | 30% | 49% | 57% | 27% | 30% |

No bar covers anharmonicity beyond the quasi-harmonic level or the functional's error. In F3 43% of the rms force at 300 K isn't harmonic, so its values at that temperature and above are rough. No separate long-range electric term is added to the phonons, so the splitting of longitudinal from transverse optical modes is missing at Γ and rough near it. Values above room temperature assume that the phase survives.

## Thermal conductivity of the lattice of polymorph F3

The phonons here are calculated in the learned interatomic potential that was used for the structure search.

Phonons carry heat in two ways. Each mode travels as a particle until it is scattered, which gives κ = Σ c·v·v·τ/V from its heat capacity c, group velocity v and lifetime τ. Where branches lie closer together than their widths, heat also passes between them like a wave. That second part, the coherence, comes from the terms of the Green–Kubo formula that join two different branches at one wave vector, each weighted by a Lorentzian of their difference in frequency with the sum of their widths. It is negligible in simple crystals, but its share grows with temperature, and it can dominate in large or soft cells. Both need the modes' widths, and so the cubic part of the energy.

Polymorph F3's values are those of ordering F3-1 (P1, 33 atoms) alone. It stands for 100% of the weight at 300 K, which is its own and that of any other orderings that weren't calculated and are assigned to it. It is periodic, so disorder among the sites isn't included.

### Polymorph F3

The structure (33 atoms in the primitive cell) is at rest in the potential, and its harmonic constants come from a supercell of 1419 atoms.

#### How anharmonic it is

Six supercells were drawn at each temperature from the harmonic phonons' own distribution of displacements, with zero-point motion and without modes under 0.3 THz. The measure is the rms of the force that the harmonic constants miss, over the rms of the whole force. The test's supercell is smaller than the phonons', and has harmonic constants of its own. Perturbation theory is taken here to be rough where that passes 0.4.

| T (K) | All atoms | Na | Si | Cl | Cu | Zn | Se |
| --- | --- | --- | --- | --- | --- | --- | --- |
| 100 | 0.233 | 0.362 | 0.188 | 0.268 | 0.226 | 0.222 | 0.151 |
| 300 | 0.425 | 0.618 | 0.303 | 0.491 | 0.572 | 0.274 | 0.299 |
| 600 | 0.605 | 0.716 | 0.450 | 0.669 | 0.841 | 0.403 | 0.491 |

#### Third-order force constants

Each atom of the primitive cell was moved by ±0.03 Å along each axis, together with each atom within 6.46 Å of it, in a supercell of 99 atoms. That took 50,004 supercells. From the force F on a third atom, Φ = −[F(+,+) − F(+,−) − F(−,+) + F(−,−)]/(4h²), where h is the step. The constants were kept for the 30,861 ordered sets of three atoms, the first in the primitive cell, that all lie within that range of one another. They should not depend on the order of the three, and averaging over the orders changed them by 0.49%. They should also sum to zero over any one atom, since moving the whole crystal costs nothing. The cut-off breaks that rule slightly, and restoring it changed them by 0.41%.

#### Widths

A mode decays into two others, or merges with one, at a rate given by the golden rule, and its width is that rate over 2π. The sum runs over a mesh of 128 wave vectors, of which 68 are distinct, with tetrahedra for the conservation of energy. Natural isotopes add a width that doesn't depend on temperature. Widths here are full widths in THz, and a lifetime is τ = 1/(2π × width). These are the optical modes at Γ. The rule fails for a mode that is wider than its frequency, and overstates the isotopes' width in a flat branch. No separate long-range electric term is added to the phonons, so the splitting of longitudinal from transverse optical modes is missing at Γ and rough near it.

| Mode | THz | Width at 100 K | 300 K | 600 K | From isotopes | Lifetime at 300 K (ps) |
| --- | --- | --- | --- | --- | --- | --- |
| 4 | 0.75 | 0.0254 | 0.0807 | 0.1624 | 0.0002 | 1.97 |
| 5 | 0.84 | 0.0262 | 0.0858 | 0.1732 | 0.0001 | 1.85 |
| 6 | 0.90 | 0.0649 | 0.2093 | 0.4219 | 0.0002 | 0.759 |
| 7 | 0.98 | 0.0308 | 0.1003 | 0.2024 | 0.0002 | 1.58 |
| 8 | 1.02 | 0.0402 | 0.1296 | 0.2610 | 0.0002 | 1.23 |
| 9 | 1.12 | 0.0488 | 0.1566 | 0.3154 | 0.0003 | 1.01 |
| 10 | 1.14 | 0.0681 | 0.2136 | 0.4291 | 0.0005 | 0.743 |
| 11 | 1.22 | 0.0912 | 0.2918 | 0.5876 | 0.0007 | 0.544 |
| 12 | 1.28 | 0.0514 | 0.1652 | 0.3327 | 0.0006 | 0.960 |
| 13 | 1.32 | 0.0730 | 0.2292 | 0.4607 | 0.0011 | 0.691 |
| 14 | 1.39 | 0.0383 | 0.1251 | 0.2526 | 0.0006 | 1.27 |
| 15 | 1.54 | 0.0461 | 0.1535 | 0.3108 | 0.0005 | 1.03 |
| 16 | 1.67 | 0.0638 | 0.2080 | 0.4196 | 0.0006 | 0.763 |
| 17 | 1.74 | 0.0745 | 0.2390 | 0.4813 | 0.0013 | 0.662 |
| 18 | 1.78 | 0.1546 | 0.4897 | 0.9848 | 0.0002 | 0.325 |
| 19 | 1.83 | 0.0733 | 0.2343 | 0.4718 | 0.0008 | 0.677 |
| 20 | 1.88 | 0.0589 | 0.1878 | 0.3781 | 0.0011 | 0.842 |
| 21 | 1.92 | 0.0934 | 0.2893 | 0.5808 | 0.0013 | 0.548 |
| 22 | 1.96 | 0.1008 | 0.3193 | 0.6422 | 0.0002 | 0.498 |
| 23 | 2.08 | 0.0887 | 0.2837 | 0.5715 | 0.0017 | 0.558 |
| 24 | 2.14 | 0.0888 | 0.2823 | 0.5681 | 0.0034 | 0.557 |
| 25 | 2.25 | 0.0585 | 0.1841 | 0.3703 | 0.0018 | 0.856 |
| 26 | 2.31 | 0.1601 | 0.5004 | 1.0054 | 0.0015 | 0.317 |
| 27 | 2.37 | 0.4502 | 1.3645 | overdamped | 0.0007 | 0.117 |
| 28 | 2.43 | 0.0578 | 0.1819 | 0.3658 | 0.0012 | 0.869 |
| 29 | 2.48 | 0.1741 | 0.5442 | 1.0934 | 0.0007 | 0.292 |
| 30 | 2.57 | 0.1292 | 0.4052 | 0.8143 | 0.0020 | 0.391 |
| 31 | 2.67 | 0.0874 | 0.2869 | 0.5797 | 0.0010 | 0.553 |
| 32 | 2.68 | 0.1227 | 0.3880 | 0.7806 | 0.0024 | 0.408 |
| 33 | 2.84 | 0.0940 | 0.2962 | 0.5960 | 0.0003 | 0.537 |
| 34 | 2.88 | 0.1401 | 0.4394 | 0.8833 | 0.0058 | 0.357 |
| 35 | 2.95 | 0.1777 | 0.5473 | 1.0979 | 0.0029 | 0.289 |
| 36 | 2.97 | 0.1371 | 0.4294 | 0.8632 | 0.0004 | 0.370 |
| 37 | 3.17 | 0.1973 | 0.6031 | 1.2093 | 0.0066 | 0.261 |
| 38 | 3.23 | 0.1112 | 0.3440 | 0.6906 | 0.0037 | 0.458 |
| 39 | 3.31 | 0.1480 | 0.4521 | 0.9065 | 0.0030 | 0.350 |
| 40 | 3.45 | 0.1829 | 0.5659 | 1.1362 | 0.0019 | 0.280 |
| 41 | 3.49 | 0.2250 | 0.6741 | 1.3486 | 0.0067 | 0.234 |
| 42 | 3.53 | 0.1510 | 0.4626 | 0.9282 | 0.0036 | 0.341 |
| 43 | 3.58 | 0.1285 | 0.3990 | 0.8017 | 0.0005 | 0.398 |
| 44 | 3.67 | 0.0739 | 0.2253 | 0.4520 | 0.0069 | 0.685 |
| 45 | 3.77 | 0.1878 | 0.5597 | 1.1194 | 0.0027 | 0.283 |
| 46 | 3.78 | 0.1553 | 0.4798 | 0.9632 | 0.0007 | 0.331 |
| 47 | 3.86 | 0.1760 | 0.5346 | 1.0717 | 0.0020 | 0.297 |
| 48 | 3.90 | 0.1456 | 0.4325 | 0.8647 | 0.0077 | 0.362 |
| 49 | 4.03 | 0.1585 | 0.4666 | 0.9324 | 0.0053 | 0.337 |
| 50 | 4.07 | 0.1028 | 0.3086 | 0.6179 | 0.0074 | 0.504 |
| 51 | 4.12 | 0.1404 | 0.4337 | 0.8712 | 0.0037 | 0.364 |
| 52 | 4.23 | 0.1575 | 0.4677 | 0.9355 | 0.0107 | 0.333 |
| 53 | 4.31 | 0.1593 | 0.4741 | 0.9481 | 0.0046 | 0.333 |
| 54 | 4.35 | 0.2012 | 0.5971 | 1.1938 | 0.0012 | 0.266 |
| 55 | 4.44 | 0.1490 | 0.4441 | 0.8885 | 0.0000 | 0.358 |
| 56 | 4.70 | 0.2036 | 0.6007 | 1.2006 | 0.0030 | 0.264 |
| 57 | 4.87 | 0.2374 | 0.7242 | 1.4531 | 0.0019 | 0.219 |
| 58 | 5.05 | 0.2445 | 0.7041 | 1.4032 | 0.0033 | 0.225 |
| 59 | 5.22 | 0.1122 | 0.3260 | 0.6507 | 0.0002 | 0.488 |
| 60 | 5.38 | 0.1030 | 0.3083 | 0.6175 | 0.0266 | 0.475 |
| 61 | 5.42 | 0.1435 | 0.4217 | 0.8428 | 0.0007 | 0.377 |
| 62 | 5.49 | 0.0653 | 0.1924 | 0.3846 | 0.0039 | 0.811 |
| 63 | 5.56 | 0.1135 | 0.3292 | 0.6568 | 0.0165 | 0.460 |
| 64 | 5.68 | 0.1197 | 0.3410 | 0.6797 | 0.0156 | 0.446 |
| 65 | 5.76 | 0.1070 | 0.3041 | 0.6060 | 0.0000 | 0.523 |
| 66 | 5.88 | 0.1384 | 0.3999 | 0.7993 | 0.0001 | 0.398 |
| 67 | 6.02 | 0.0927 | 0.2565 | 0.5093 | 0.0038 | 0.611 |
| 68 | 6.10 | 0.1028 | 0.2902 | 0.5777 | 0.0330 | 0.492 |
| 69 | 6.15 | 0.0587 | 0.1919 | 0.4003 | 0.0582 | 0.636 |
| 70 | 6.20 | 0.1174 | 0.3311 | 0.6603 | 0.0110 | 0.465 |
| 71 | 6.21 | 0.0858 | 0.2387 | 0.4741 | 0.0440 | 0.563 |
| 72 | 6.35 | 0.0991 | 0.2773 | 0.5518 | 0.0113 | 0.552 |
| 73 | 6.39 | 0.0828 | 0.2302 | 0.4580 | 0.0442 | 0.580 |
| 74 | 6.46 | 0.1095 | 0.3119 | 0.6225 | 0.0026 | 0.506 |
| 75 | 6.70 | 0.0656 | 0.1871 | 0.3734 | 0.0000 | 0.851 |
| 76 | 6.84 | 0.0877 | 0.2419 | 0.4801 | 0.1401 | 0.417 |
| 77 | 6.98 | 0.0634 | 0.1765 | 0.3507 | 0.0000 | 0.902 |
| 78 | 7.54 | 0.1987 | 0.5731 | 1.1435 | 0.0000 | 0.278 |
| 79 | 7.95 | 0.0921 | 0.2379 | 0.4683 | 0.0000 | 0.669 |
| 80 | 8.09 | 0.0498 | 0.1286 | 0.2531 | 0.2326 | 0.441 |
| 81 | 8.28 | 0.0999 | 0.2552 | 0.5017 | 0.1845 | 0.362 |
| 82 | 8.44 | 0.0838 | 0.2090 | 0.4097 | 0.1081 | 0.502 |
| 83 | 8.79 | 0.0912 | 0.2268 | 0.4441 | 0.2273 | 0.350 |
| 84 | 8.88 | 0.0770 | 0.1983 | 0.3899 | 0.0152 | 0.746 |
| 85 | 9.04 | 0.0774 | 0.1951 | 0.3825 | 0.0076 | 0.785 |
| 86 | 9.07 | 0.1504 | 0.3839 | 0.7538 | 0.6104 | 0.160 |
| 87 | 9.83 | 0.1307 | 0.3066 | 0.5956 | 0.0000 | 0.519 |
| 88 | 10.49 | 0.0093 | 0.0433 | 0.0952 | the rule fails | none |
| 89 | 10.63 | 0.0406 | 0.3249 | 0.7494 | 0.0461 | 0.429 |
| 90 | 10.71 | 0.0066 | 0.0187 | 0.0383 | the rule fails | none |
| 91 | 15.68 | 0.0108 | 0.0430 | 0.0899 | 0.4323 | 0.335 |
| 92 | 16.28 | 0.0223 | 0.0564 | 0.1110 | 0.2634 | 0.498 |
| 93 | 16.33 | 0.0843 | 0.1638 | 0.3074 | 0.0111 | 0.910 |
| 94 | 16.62 | 0.0341 | 0.1084 | 0.2204 | 0.0000 | 1.47 |
| 95 | 16.87 | 0.0853 | 0.2324 | 0.4617 | 0.0000 | 0.685 |
| 96 | 17.23 | 0.0158 | 0.0439 | 0.0868 | 0.0000 | 3.63 |
| 97 | 17.66 | 0.1276 | 0.2555 | 0.4795 | 0.0000 | 0.623 |
| 98 | 17.91 | 0.0864 | 0.2230 | 0.4351 | 0.1592 | 0.416 |
| 99 | 18.19 | 0.0446 | 0.1092 | 0.2112 | 0.8514 | 0.166 |

Over the whole mesh at 300 K, with the branches numbered by frequency and the means weighted by heat capacity:

| Branch | Mean THz | Heat capacity (kJ/(m³ K)) | Mean speed (km/s) | Mean width (THz) | Particle conductivity (mW/(m K)) |
| --- | --- | --- | --- | --- | --- |
| 1 | 0.54 | 15.7 | 0.668 | 0.0825 | 15.2 |
| 2 | 0.65 | 15.7 | 0.698 | 0.0866 | 19.9 |
| 3 | 0.78 | 15.6 | 0.580 | 0.0967 | 10.1 |
| 4 | 0.86 | 15.8 | 0.455 | 0.1017 | 2.5 |
| 5 | 0.93 | 15.8 | 0.430 | 0.1174 | 2.0 |
| 6 | 1.00 | 15.8 | 0.412 | 0.1505 | 1.7 |
| 7 | 1.06 | 15.8 | 0.375 | 0.1451 | 1.3 |
| 8 | 1.13 | 15.7 | 0.309 | 0.2218 | 0.6 |
| 9 | 1.19 | 15.7 | 0.290 | 0.2286 | 0.5 |
| 10 | 1.24 | 15.7 | 0.279 | 0.2221 | 0.6 |
| 11 | 1.29 | 15.7 | 0.313 | 0.2062 | 0.6 |
| 12 | 1.35 | 15.7 | 0.289 | 0.1900 | 0.5 |
| 13 | 1.40 | 15.7 | 0.276 | 0.1683 | 0.6 |
| 14 | 1.46 | 15.7 | 0.290 | 0.1541 | 0.6 |
| 15 | 1.54 | 15.7 | 0.271 | 0.1679 | 0.5 |
| 16 | 1.61 | 15.7 | 0.277 | 0.1775 | 0.5 |
| 17 | 1.68 | 15.7 | 0.230 | 0.2045 | 0.3 |
| 18 | 1.75 | 15.7 | 0.242 | 0.2222 | 0.3 |
| 19 | 1.81 | 15.7 | 0.207 | 0.2116 | 0.3 |
| 20 | 1.87 | 15.7 | 0.206 | 0.2296 | 0.2 |
| 21 | 1.93 | 15.7 | 0.219 | 0.2596 | 0.2 |
| 22 | 2.02 | 15.7 | 0.227 | 0.2685 | 0.2 |
| 23 | 2.09 | 15.6 | 0.168 | 0.3017 | 0.1 |
| 24 | 2.14 | 15.6 | 0.163 | 0.3593 | 0.1 |
| 25 | 2.20 | 15.6 | 0.202 | 0.3933 | 0.1 |
| 26 | 2.26 | 15.6 | 0.233 | 0.5141 | 0.1 |
| 27 | 2.32 | 15.6 | 0.180 | 0.5932 | 0.1 |
| 28 | 2.38 | 15.6 | 0.189 | 0.6409 | 0.1 |
| 29 | 2.46 | 15.6 | 0.252 | 0.4981 | 0.2 |
| 30 | 2.54 | 15.6 | 0.234 | 0.3423 | 0.2 |
| 31 | 2.62 | 15.6 | 0.258 | 0.3962 | 0.2 |
| 32 | 2.70 | 15.5 | 0.196 | 0.3607 | 0.1 |
| 33 | 2.78 | 15.5 | 0.229 | 0.3386 | 0.2 |
| 34 | 2.87 | 15.5 | 0.207 | 0.4055 | 0.1 |
| 35 | 2.94 | 15.5 | 0.189 | 0.4035 | 0.1 |
| 36 | 3.04 | 15.5 | 0.228 | 0.4539 | 0.1 |
| 37 | 3.17 | 15.5 | 0.220 | 0.5411 | 0.1 |
| 38 | 3.23 | 15.4 | 0.190 | 0.6059 | 0.1 |
| 39 | 3.31 | 15.4 | 0.168 | 0.4542 | 0.1 |
| 40 | 3.40 | 15.4 | 0.243 | 0.4249 | 0.2 |
| 41 | 3.48 | 15.4 | 0.131 | 0.4816 | 0.0 |
| 42 | 3.54 | 15.4 | 0.168 | 0.4015 | 0.1 |
| 43 | 3.61 | 15.4 | 0.161 | 0.5027 | 0.1 |
| 44 | 3.66 | 15.3 | 0.157 | 0.4389 | 0.1 |
| 45 | 3.74 | 15.3 | 0.201 | 0.4818 | 0.1 |
| 46 | 3.83 | 15.3 | 0.186 | 0.5972 | 0.1 |
| 47 | 3.89 | 15.3 | 0.153 | 0.5116 | 0.0 |
| 48 | 3.96 | 15.3 | 0.197 | 0.4695 | 0.1 |
| 49 | 4.04 | 15.3 | 0.158 | 0.3956 | 0.1 |
| 50 | 4.09 | 15.2 | 0.181 | 0.4525 | 0.1 |
| 51 | 4.15 | 15.2 | 0.187 | 0.4998 | 0.1 |
| 52 | 4.23 | 15.2 | 0.174 | 0.5264 | 0.1 |
| 53 | 4.30 | 15.2 | 0.225 | 0.5120 | 0.1 |
| 54 | 4.38 | 15.2 | 0.170 | 0.4803 | 0.1 |
| 55 | 4.49 | 15.1 | 0.149 | 0.5128 | 0.0 |
| 56 | 4.68 | 15.1 | 0.323 | 0.6275 | 0.2 |
| 57 | 4.91 | 15.0 | 0.202 | 0.6608 | 0.1 |
| 58 | 5.10 | 14.9 | 0.246 | 0.6704 | 0.1 |
| 59 | 5.25 | 14.9 | 0.135 | 0.4948 | 0.0 |
| 60 | 5.35 | 14.9 | 0.136 | 0.3717 | 0.1 |
| 61 | 5.44 | 14.8 | 0.074 | 0.3734 | 0.0 |
| 62 | 5.50 | 14.8 | 0.091 | 0.3284 | 0.0 |
| 63 | 5.56 | 14.8 | 0.144 | 0.3317 | 0.1 |
| 64 | 5.69 | 14.7 | 0.096 | 0.4135 | 0.0 |
| 65 | 5.82 | 14.7 | 0.108 | 0.3748 | 0.0 |
| 66 | 5.92 | 14.7 | 0.216 | 0.3893 | 0.1 |
| 67 | 6.05 | 14.6 | 0.117 | 0.2883 | 0.1 |
| 68 | 6.10 | 14.6 | 0.088 | 0.2275 | 0.0 |
| 69 | 6.15 | 14.6 | 0.093 | 0.2658 | 0.0 |
| 70 | 6.20 | 14.6 | 0.097 | 0.2940 | 0.0 |
| 71 | 6.26 | 14.5 | 0.157 | 0.2774 | 0.1 |
| 72 | 6.34 | 14.5 | 0.150 | 0.3175 | 0.1 |
| 73 | 6.40 | 14.5 | 0.121 | 0.2930 | 0.1 |
| 74 | 6.49 | 14.4 | 0.068 | 0.3931 | 0.0 |
| 75 | 6.73 | 14.3 | 0.110 | 0.3237 | 0.1 |
| 76 | 6.84 | 14.3 | 0.090 | 0.3190 | 0.0 |
| 77 | 7.00 | 14.2 | 0.082 | 0.3739 | 0.0 |
| 78 | 7.60 | 14.0 | 0.126 | 0.7653 | 0.0 |
| 79 | 8.02 | 13.8 | 0.177 | 0.3674 | 0.1 |
| 80 | 8.13 | 13.7 | 0.216 | 0.3385 | 0.1 |
| 81 | 8.26 | 13.7 | 0.148 | 0.3626 | 0.1 |
| 82 | 8.43 | 13.6 | 0.179 | 0.3435 | 0.1 |
| 83 | 8.79 | 13.4 | 0.141 | 0.3714 | 0.1 |
| 84 | 8.91 | 13.4 | 0.191 | 0.4938 | 0.1 |
| 85 | 9.07 | 13.3 | 0.104 | 0.6595 | 0.0 |
| 86 | 9.12 | 13.3 | 0.224 | 0.5298 | 0.2 |
| 87 | 9.99 | 12.8 | 0.348 | 0.3421 | 0.4 |
| 88 | 10.48 | 12.6 | 0.031 | the rule fails | 0.0 |
| 89 | 10.63 | 12.5 | 0.022 | 2.7411 | 0.0 |
| 90 | 10.70 | 12.4 | 0.051 | the rule fails | 0.0 |
| 91 | 15.70 | 9.6 | 0.198 | 0.4817 | 0.1 |
| 92 | 16.22 | 9.3 | 0.255 | 0.3088 | 0.2 |
| 93 | 16.48 | 9.1 | 0.314 | 0.3139 | 0.3 |
| 94 | 16.76 | 9.0 | 0.333 | 0.8849 | 0.2 |
| 95 | 17.03 | 8.8 | 0.439 | 0.3611 | 0.3 |
| 96 | 17.33 | 8.6 | 0.288 | 0.4152 | 0.1 |
| 97 | 17.76 | 8.4 | 0.248 | 0.4815 | 0.1 |
| 98 | 17.90 | 8.3 | 0.244 | 0.4172 | 0.1 |
| 99 | 18.21 | 8.1 | 0.155 | 0.6934 | 0.0 |

The heat capacity comes to 1.43 MJ/(m³ K), and the last column to 0.0662 W/(m K). The mean mode moves at 0.22 km/s and has a width of 0.40 THz, against a mean spacing between branches of 18.30/99 = 0.18 THz. Weighted by the particle conductivity, the median speed is 1.22 km/s, the median lifetime 3.9 ps and the median mean free path 5.4 nm.

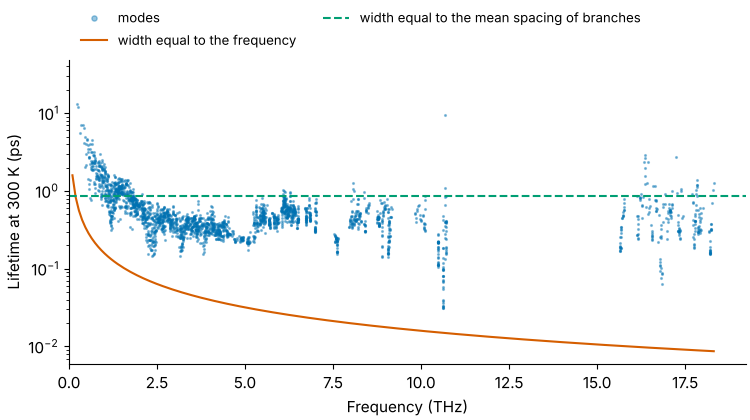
The lifetimes at 300 K of 2,500 modes of F3, picked at random from the mesh's distinct wave vectors. Modes below the dashed line overlap their neighbours, as do some above it where branches crowd. Below the solid line a mode would hardly oscillate, and none of those drawn lies there. The short lifetimes in flat branches from 10.5 THz up are probably artefacts of the rule for isotopes, which fails there.

#### The conductivity

Conductivities are in W/(m K). x, y and z are the Cartesian axes in which the conventional cell's unit vectors are a = (1.000, 0.000, 0.000), b = (−0.131, 0.991, 0.000), c = (−0.130, −0.074, 0.989).

| T (K) | xx | yy | zz | yz | xz | xy | Mean as particles | Mean between branches | Mean in total | Width ÷ frequency, capped at 100%, mean by heat capacity |
| --- | --- | --- | --- | --- | --- | --- | --- | --- | --- | --- |
| 50 | 0.682 | 0.439 | 0.455 | −0.050 | −0.013 | 0.054 | 0.453 | 0.072 | 0.525 | 2.0% |
| 100 | 0.416 | 0.300 | 0.297 | −0.029 | −0.013 | 0.026 | 0.200 | 0.138 | 0.338 | 3.9% |
| 150 | 0.360 | 0.277 | 0.271 | −0.024 | −0.014 | 0.019 | 0.131 | 0.172 | 0.303 | 5.6% |
| 200 | 0.338 | 0.272 | 0.265 | −0.021 | −0.014 | 0.015 | 0.098 | 0.193 | 0.291 | 7.1% |
| 300 | 0.322 | 0.271 | 0.265 | −0.017 | −0.014 | 0.012 | 0.066 | 0.220 | 0.286 | 10.3% |
| 400 | 0.318 | 0.274 | 0.269 | −0.014 | −0.015 | 0.010 | 0.050 | 0.237 | 0.287 | 13.4% |
| 500 | 0.319 | 0.278 | 0.274 | −0.012 | −0.015 | 0.009 | 0.041 | 0.250 | 0.290 | 16.6% |
| 600 | 0.321 | 0.283 | 0.280 | −0.010 | −0.015 | 0.009 | 0.034 | 0.260 | 0.294 | 19.7% |
| 750 | 0.326 | 0.289 | 0.288 | −0.007 | −0.016 | 0.008 | 0.028 | 0.273 | 0.301 | 24.5% |
| 900 | 0.331 | 0.295 | 0.296 | −0.004 | −0.016 | 0.008 | 0.023 | 0.285 | 0.308 | 29.1% |

At 300 K the principal values are 0.250, 0.278 and 0.330, and the terms between branches give 77% of the mean. From 300 to 600 K the mean goes as T to the power 0.04, where particles with a classical heat capacity would give −1. The value at 50 K hangs on few modes, and is the least sure.

With the heat capacity C, the mean conductivity gives the diffusivity κ/C, which sets how fast a change of temperature spreads, and the effusivity √(κC), which sets how much heat a surface takes up.

| T (K) | κ (W/(m K)) | C (MJ/(m³ K)) | Diffusivity (mm²/s) | Effusivity (W √s/(m² K)) |
| --- | --- | --- | --- | --- |
| 100 | 0.338 | 1.000 | 0.338 | 580 |
| 300 | 0.286 | 1.43 | 0.200 | 640 |
| 600 | 0.294 | 1.52 | 0.193 | 670 |

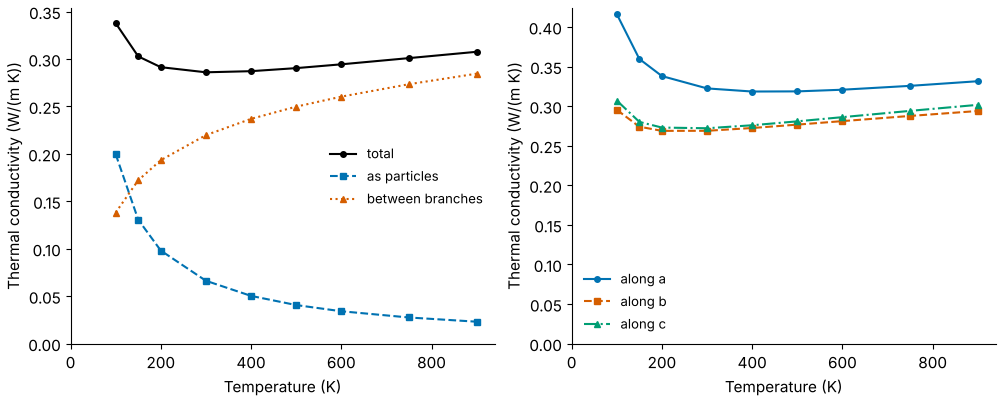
The lattice's thermal conductivity of F3, from the first run (on a mesh, with Lorentzian lines), as the mean over directions with its two parts (left), and in total along the conventional cell's axes (right).

#### Which phonons carry it

| Frequency (THz) | Particle conductivity at 300 K (mW/(m K)) |
| --- | --- |
| 0.00 to 0.92 | 49.0 |
| 0.92 to 1.83 | 9.5 |
| 1.83 to 2.75 | 1.9 |
| 2.75 to 3.66 | 1.0 |
| 3.66 to 4.58 | 0.8 |
| 4.58 to 5.49 | 0.5 |
| 5.49 to 6.41 | 0.6 |
| 6.41 to 7.33 | 0.1 |
| 7.33 to 8.24 | 0.3 |
| 8.24 to 9.16 | 0.5 |
| 9.16 to 10.07 | 0.4 |
| 10.07 to 10.99 | 0.0 |
| 10.99 to 11.90 | 0.0 |
| 11.90 to 12.82 | 0.0 |
| 12.82 to 13.74 | 0.0 |
| 13.74 to 14.65 | 0.0 |
| 14.65 to 15.57 | 0.0 |
| 15.57 to 16.48 | 0.5 |
| 16.48 to 17.40 | 0.7 |
| 17.40 to 18.31 | 0.3 |

| Mean free path up to (nm) | Share of the particle conductivity |
| --- | --- |
| 0.060 | 1.0% |
| 0.12 | 4.8% |
| 0.24 | 10.7% |
| 0.48 | 18.3% |
| 0.96 | 27.2% |
| 1.9 | 36.5% |
| 3.9 | 43.6% |
| 7.7 | 60.0% |
| 15 | 81.4% |

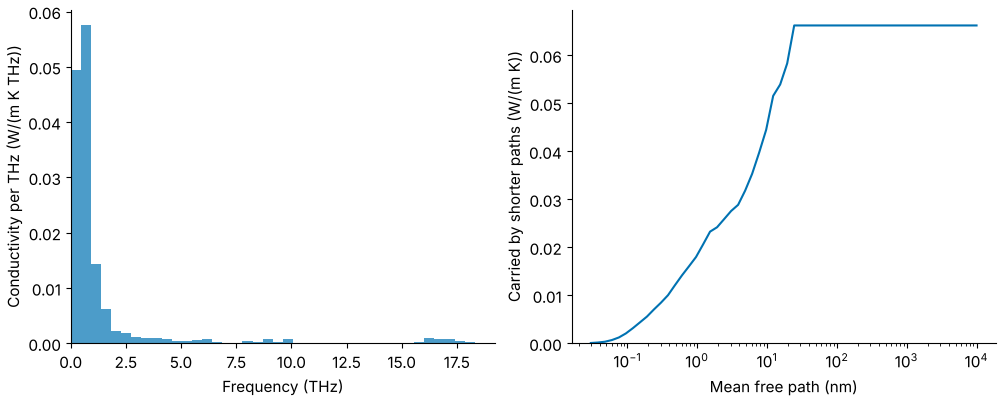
Which phonons of F3 carry the particle part of the conductivity at 300 K, by frequency (left) and accumulated over mean free path (right). Half of it comes from under 0.6 THz, and half from paths shorter than 5.4 nm.

Walls a distance L apart add a rate of about v/L to each mode. This is the mean conductivity with them, taking the terms between branches as unchanged, beside that of an isotopically pure crystal.

| T (K) | Large crystal | L = 10 nm | L = 30 nm | L = 100 nm | L = 1,000 nm | No isotopes |
| --- | --- | --- | --- | --- | --- | --- |
| 100 | 0.338 | 0.228 | 0.266 | 0.303 | 0.333 | 0.340 |
| 300 | 0.286 | 0.265 | 0.275 | 0.282 | 0.286 | 0.290 |
| 600 | 0.294 | 0.287 | 0.291 | 0.293 | 0.294 | 0.297 |

#### Convergence

At 300 K, as means over directions in W/(m K):

| Run | Wave vectors | Range of the constants (Å) | As particles | Between branches | Total |
| --- | --- | --- | --- | --- | --- |
| Main | 128 | 6.46 | 0.066 | 0.220 | 0.286 |
| Coarser mesh | 54 | 6.46 | 0.055 | 0.218 | 0.273 |
| Coarser mesh and shorter range | 54 | 5.30 | 0.054 | 0.219 | 0.273 |

The runs' differences give an error bar on the mean at 300 K. Where the finer mesh gives more, what a mesh misses is taken to go as its spacing.

| Source | Arithmetic | Change (W/(m K)) |
| --- | --- | --- |
| Mesh, carried on to an endless one | (0.286 − 0.273)/(∛(128/54) − 1) | 0.039 |
| Range of the constants | 0.273 − 0.273 | 0.000 |

The root of the sum of their squares is 0.039 W/(m K).

A finite mesh misses the longest sound waves, and relaxation times treat collisions that keep the crystal momentum as if they resisted the flow. Both tend to make the value too low, and leaving out four-phonon scattering and defects makes it too high.

### The polymorph's values

At 300 K the mean is 0.29 ± 0.04 W/(m K). That bar is the mean's alone, and covers the mesh and the range of the third-order constants, but those constants weren't tested against DFT for F3. It doesn't cover the harmonic supercell's size, four-phonon scattering, the shift of frequencies with temperature or defects, which may matter more.

At 300 K F3 conducts 0.322, 0.269 and 0.272 W/(m K) along its conventional axes a, b and c. Half of its particle part comes from mean free paths under 5.4 nm, and grains of 30 nm would bring the mean down to 0.275 W/(m K).

In F3 the modes' widths at 300 K average 10% of their frequencies, counting none as over 100%, and modes wider than their frequency hold 0.0% of the heat capacity. The theory takes the widths to be small, so the value is far rougher than its bar. In F3 43% of the rms force at 300 K isn't harmonic, so its values at that temperature and above are rough. No separate long-range electric term is added to the phonons, so the splitting of longitudinal from transverse optical modes is missing at Γ and rough near it. The values are for a perfect crystal, and assume that the phase survives at each temperature.

The terms between branches here have Lorentzian lines, which overstate the pairs of modes that lie far apart in frequency. A rough test took the modes as damped oscillators instead, with 16 wave vectors, a small supercell and the widths found before. At 300 K it lowers the mean conductivity of F3 by 14%, or 17% in the worst direction. So the values with Lorentzians are probably too high by about that much, which their bars don't cover.

## Powder patterns and thermal motion of polymorph F3

DFT here is VASP in r²SCAN+rVV10.

The phonons here are calculated in the learned interatomic potential that was used for the structure search.

A powder pattern is how a laboratory would recognise the phase. The lines' places follow from the cell by Bragg's law, λ = 2d sin θ, and their strengths from the structure factor F = Σ f·exp(−2π² g·U·g)·exp(2πi g·r), summed over the atoms. Here g is the reciprocal vector of length 1/d, r an atom's place, U its tensor of mean square displacements, and f its scattering strength. For X-rays f starts at the atomic number and falls with sin θ/λ, and for neutrons it's a fixed length, which doesn't grow with the atomic number. Both come from standard tables for neutral, natural atoms. The wavelength is set to λ = 1.5406 Å (copper Kα₁) throughout.

Polymorph F3's values are those of ordering F3-1 (P1, 33 atoms) alone. It stands for 100% of the weight at 300 K, which is its own and that of any other orderings that weren't calculated and are assigned to it. It is periodic, so disorder among the sites isn't included.

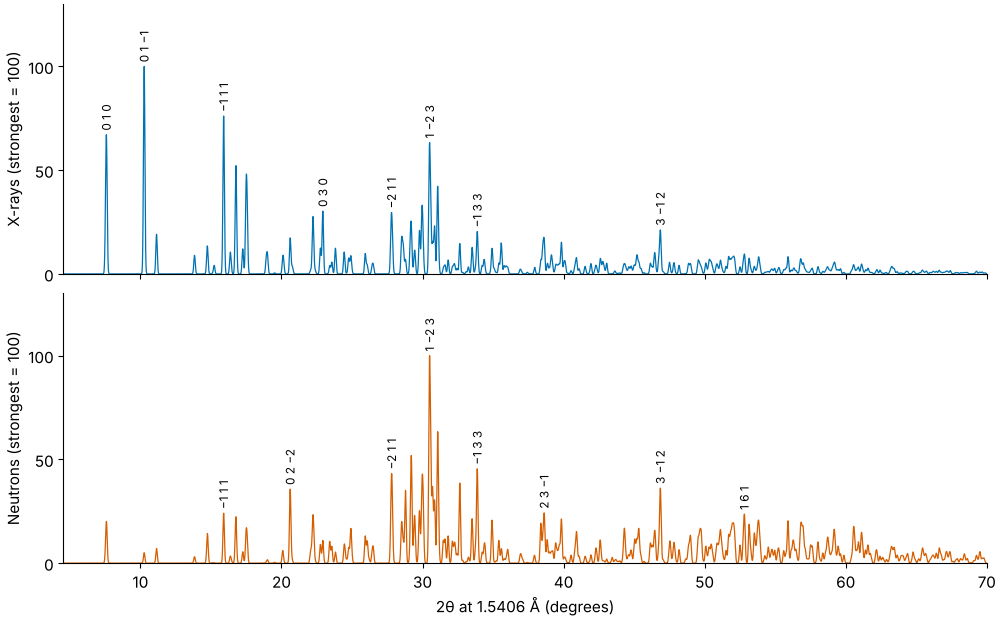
The calculated powder pattern of F3, for X-rays (top) and neutrons (bottom). Lines are given a full width of 0.12°, and some strong peaks are labelled, in the conventional cell of F3, by the reflection that adds the most at their top.

### Polymorph F3

DFT's static cell, in P1, has a = 6.493, b = 11.620 and c = 11.664 Å, with α = 93.5°, β = 97.6° and γ = 97.6°. The thermal strain comes from the learned potential's phonons in twelve strained cells. To first order it is the elastic compliance times Σ E·γ/V, where E is a mode's energy with its zero-point part, γ its Grüneisen tensor and V the volume. At 300 K that gives 0.64%, 1.39% and 1.77% along a, b and c. The cell then has a = 6.535, b = 11.782 and c = 11.871 Å, with α = 93.4°, β = 98.1° and γ = 98.1°, which is 3.6% larger in volume. The fractional coordinates are left as DFT's.

#### Thermal motion

An atom of mass m has U = Σ E·e·e*/(m·ω²), averaged over the mesh's wave vectors and summed over the branches, where E is a mode's energy with its zero-point part and e the atom's part of its eigenvector. These come from the learned potential's harmonic phonons, on a mesh of 12×6×6. A finite mesh misses a little of the longest waves' motion. At 300 K the distinct sites have the following, in Å², with B = 8π²U for the mean.

| Element and Wyckoff letter | x | y | z | Least U | Middle | Greatest | Mean U | B |
| --- | --- | --- | --- | --- | --- | --- | --- | --- |
| Na a | 0.2624 | 0.0701 | 0.6384 | 0.0257 | 0.0398 | 0.0468 | 0.0374 | 2.95 |
| Na a | 0.4324 | 0.0873 | 0.9981 | 0.0356 | 0.0438 | 0.1015 | 0.0603 | 4.76 |
| Na a | 0.6077 | 0.4442 | 0.4630 | 0.0315 | 0.0624 | 0.0725 | 0.0555 | 4.38 |
| Na a | 0.1671 | 0.0370 | 0.3223 | 0.0314 | 0.0324 | 0.0612 | 0.0417 | 3.29 |
| Na a | 0.6372 | 0.8175 | 0.3700 | 0.0317 | 0.0442 | 0.0818 | 0.0525 | 4.15 |
| Si a | 0.6986 | 0.3543 | 0.1685 | 0.0240 | 0.0333 | 0.0495 | 0.0356 | 2.81 |
| Si a | 0.4013 | 0.5094 | 0.7410 | 0.0253 | 0.0288 | 0.0400 | 0.0314 | 2.48 |
| Si a | 0.8976 | 0.8273 | 0.0701 | 0.0217 | 0.0286 | 0.0341 | 0.0281 | 2.22 |
| Cl a | 0.3269 | 0.4790 | 0.9008 | 0.0259 | 0.0434 | 0.1215 | 0.0636 | 5.02 |
| Cl a | 0.7228 | 0.5297 | 0.1622 | 0.0245 | 0.0771 | 0.1366 | 0.0794 | 6.27 |
| Cl a | 0.7728 | 0.2878 | 0.0142 | 0.0332 | 0.0685 | 0.0969 | 0.0662 | 5.23 |
| Cl a | 0.3821 | 0.2957 | 0.1626 | 0.0381 | 0.0498 | 0.0913 | 0.0597 | 4.71 |
| Cl a | 0.0308 | 0.7106 | 0.9773 | 0.0296 | 0.0510 | 0.0894 | 0.0567 | 4.47 |
| Cl a | 0.5804 | 0.7787 | 0.0358 | 0.0254 | 0.0464 | 0.0647 | 0.0455 | 3.59 |
| Cl a | 0.9843 | 0.7986 | 0.2441 | 0.0223 | 0.0381 | 0.0542 | 0.0382 | 3.02 |
| Cl a | 0.3432 | 0.8919 | 0.4890 | 0.0235 | 0.0291 | 0.0364 | 0.0296 | 2.34 |
| Cl a | 0.3571 | 0.6010 | 0.3770 | 0.0289 | 0.0370 | 0.0450 | 0.0369 | 2.92 |
| Cl a | 0.8859 | 0.6607 | 0.5084 | 0.0223 | 0.0333 | 0.0408 | 0.0321 | 2.53 |
| Cl a | 0.5244 | 0.0098 | 0.2281 | 0.0240 | 0.0360 | 0.0408 | 0.0336 | 2.65 |
| Cl a | 0.4320 | 0.2081 | 0.4711 | 0.0236 | 0.0283 | 0.0450 | 0.0323 | 2.55 |
| Cl a | 0.8881 | 0.0320 | 0.4799 | 0.0219 | 0.0352 | 0.0468 | 0.0347 | 2.74 |
| Cl a | 0.1399 | 0.1857 | 0.8238 | 0.0242 | 0.0350 | 0.0622 | 0.0405 | 3.20 |
| Cl a | 0.0238 | 0.8823 | 0.7369 | 0.0258 | 0.0277 | 0.0437 | 0.0324 | 2.56 |
| Cl a | 0.5701 | 0.0221 | 0.8005 | 0.0238 | 0.0407 | 0.0881 | 0.0509 | 4.02 |
| Cl a | 0.6723 | 0.4394 | 0.7228 | 0.0290 | 0.0784 | 0.0809 | 0.0628 | 4.96 |
| Cl a | 0.1745 | 0.4167 | 0.6182 | 0.0296 | 0.0469 | 0.0751 | 0.0505 | 3.99 |
| Cu a | 0.7602 | 0.7421 | 0.6648 | 0.0291 | 0.0399 | 0.0563 | 0.0418 | 3.30 |
| Zn a | 0.2498 | 0.7010 | 0.5257 | 0.0243 | 0.0265 | 0.0330 | 0.0279 | 2.20 |
| Zn a | 0.9156 | 0.0267 | 0.8465 | 0.0266 | 0.0273 | 0.0303 | 0.0281 | 2.22 |
| Zn a | 0.6875 | 0.1449 | 0.3741 | 0.0243 | 0.0289 | 0.0303 | 0.0279 | 2.20 |
| Se a | 0.9952 | 0.0135 | 0.0562 | 0.0237 | 0.0261 | 0.0520 | 0.0339 | 2.68 |
| Se a | 0.9009 | 0.3148 | 0.3244 | 0.0249 | 0.0382 | 0.0611 | 0.0414 | 3.27 |
| Se a | 0.4333 | 0.7009 | 0.7214 | 0.0257 | 0.0282 | 0.0318 | 0.0286 | 2.26 |

| T (K) | Mean U of Na | Mean U of Si | Mean U of Cl | Mean U of Cu | Mean U of Zn | Mean U of Se |
| --- | --- | --- | --- | --- | --- | --- |
| 0 | 0.0074 | 0.0033 | 0.0052 | 0.0041 | 0.0029 | 0.0030 |
| 100 | 0.0180 | 0.0114 | 0.0166 | 0.0145 | 0.0098 | 0.0120 |
| 200 | 0.0335 | 0.0215 | 0.0316 | 0.0280 | 0.0188 | 0.0232 |
| 300 | 0.0495 | 0.0317 | 0.0470 | 0.0418 | 0.0279 | 0.0346 |
| 400 | 0.0656 | 0.0420 | 0.0624 | 0.0556 | 0.0371 | 0.0461 |
| 600 | 0.0981 | 0.0627 | 0.0934 | 0.0832 | 0.0556 | 0.0690 |
| 900 | 0.1469 | 0.0939 | 0.1399 | 0.1248 | 0.0833 | 0.1035 |

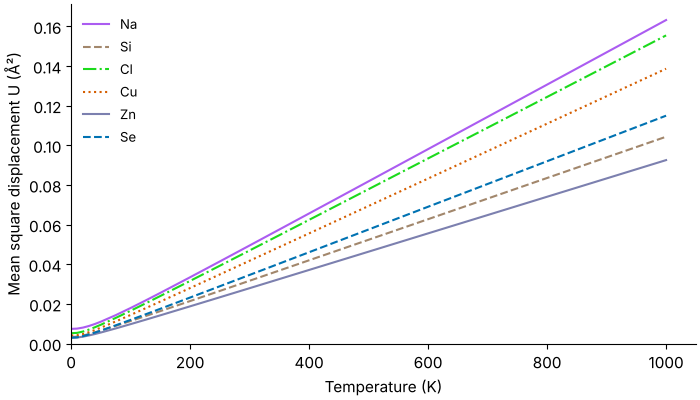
The harmonic mean square displacement along one direction in F3, averaged over directions and over each element's atoms. What remains at 0 K is zero-point motion.

#### The strongest X-ray line, worked through

For 0 1 −1, d = 8.6096 Å, so 2θ = 10.27° and sin θ/λ = 0.0581 per Å. Each element's sum is over its atoms in the calculated cell of 33, and holds their phases and thermal factors.

| Element | f (electrons) | Sum, real part | Imaginary part |
| --- | --- | --- | --- |
| Na | 10.45 | −0.240 | 0.175 |
| Si | 13.26 | 0.550 | −1.065 |
| Cl | 16.35 | −2.783 | 0.347 |
| Cu | 28.28 | 0.875 | 0.462 |
| Zn | 29.22 | 1.000 | 0.800 |
| Se | 33.05 | 2.931 | −0.450 |

Adding f times each sum gives |F| = 111.1 electrons. The line's strength is |F|² times the number of equivalent reflections, 2, times the Lorentz and polarisation factor (1 + cos²2θ)/(sin²θ·cos θ) = 246.9. Neutrons have the same form without the factor 1 + cos²2θ.

#### Lines

From 2θ = 3.1° to 70°, 536 distinct reflections reach 1% of the strongest for X-rays or for neutrons. These are the 150 strongest. Reflections that overlap are listed apart.

| h k l | d (Å) | 2θ (°) | Equivalents | X-ray F (electrons) | X-ray strength (strongest = 100) | Neutron F (fm) | Neutron strength (strongest = 100) |
| --- | --- | --- | --- | --- | --- | --- | --- |
| 0 0 1 | 11.7128 | 7.54 | 2 | 38.2 | 22.0 | 8.4 | 6.7 |
| 0 1 0 | 11.6265 | 7.60 | 2 | 60.0 | 53.4 | 15.4 | 22.1 |
| 0 1 −1 | 8.6096 | 10.27 | 2 | 111.1 | 100.0 | 11.3 | 6.5 |
| 0 1 1 | 7.9347 | 11.14 | 2 | 52.8 | 19.1 | 14.5 | 9.2 |
| 1 0 0 | 6.3956 | 13.84 | 2 | 45.0 | 9.0 | 12.0 | 4.1 |
| 1 0 −1 | 6.0086 | 14.73 | 2 | 44.6 | 7.7 | 15.4 | 5.9 |
| 1 −1 0 | 5.9984 | 14.76 | 2 | 39.9 | 6.2 | 23.0 | 13.1 |
| −1 1 1 | 5.5694 | 15.90 | 2 | 151.1 | 76.1 | 38.1 | 31.3 |
| 0 1 −2 | 5.4104 | 16.37 | 2 | 56.9 | 10.2 | 14.2 | 4.1 |
| 1 0 1 | 5.2870 | 16.76 | 2 | 96.5 | 27.9 | 32.3 | 20.2 |
| 1 1 0 | 5.2779 | 16.78 | 2 | 94.1 | 26.4 | 22.6 | 9.9 |
| 1 −1 1 | 5.1351 | 17.25 | 2 | 64.6 | 11.8 | 19.7 | 7.1 |
| 0 1 2 | 5.0672 | 17.49 | 2 | 112.5 | 34.7 | 29.8 | 15.8 |
| 0 2 1 | 5.0461 | 17.56 | 2 | 100.1 | 27.3 | 27.0 | 12.9 |
| 1 0 −2 | 4.6866 | 18.92 | 2 | 53.6 | 6.7 | 5.4 | 0.4 |
| 1 −2 0 | 4.6659 | 19.00 | 2 | 60.0 | 8.3 | 11.5 | 2.0 |
| −1 1 2 | 4.4166 | 20.09 | 2 | 55.4 | 6.3 | 23.7 | 7.7 |
| 0 2 −2 | 4.3048 | 20.62 | 2 | 94.0 | 17.3 | 59.8 | 46.2 |
| 1 0 2 | 4.0265 | 22.06 | 2 | 28.9 | 1.4 | 23.4 | 6.2 |
| 1 −1 2 | 3.9958 | 22.23 | 2 | 125.3 | 26.2 | 47.7 | 25.4 |
| 1 2 −1 | 3.9840 | 22.30 | 2 | 40.9 | 2.8 | 27.4 | 8.3 |
| 0 0 3 | 3.9043 | 22.76 | 2 | 88.2 | 12.4 | 33.1 | 11.7 |
| 0 3 0 | 3.8755 | 22.93 | 2 | 138.9 | 30.2 | 36.6 | 14.1 |
| 0 1 −3 | 3.7956 | 23.42 | 2 | 51.4 | 4.0 | 36.5 | 13.4 |
| 0 3 −1 | 3.7721 | 23.57 | 2 | 61.8 | 5.7 | 32.2 | 10.3 |
| −1 2 2 | 3.7320 | 23.82 | 2 | 92.6 | 12.4 | 26.7 | 7.0 |
| 1 1 2 | 3.6388 | 24.44 | 2 | 87.2 | 10.4 | 31.0 | 8.9 |
| 0 3 1 | 3.5931 | 24.76 | 2 | 73.1 | 7.1 | 31.6 | 9.1 |
| 1 2 −2 | 3.5705 | 24.92 | 2 | 67.4 | 6.0 | 41.2 | 15.2 |
| −1 1 3 | 3.4326 | 25.94 | 2 | 89.6 | 9.7 | 45.0 | 16.8 |
| 1 1 −3 | 3.4140 | 26.08 | 2 | 29.8 | 1.1 | 39.3 | 12.7 |
| 0 3 −2 | 3.3603 | 26.50 | 2 | 58.3 | 3.9 | 33.2 | 8.8 |
| 2 0 −1 | 3.2108 | 27.76 | 2 | 88.1 | 8.1 | 19.2 | 2.7 |
| 2 −1 0 | 3.2095 | 27.77 | 2 | 105.8 | 11.7 | 62.7 | 28.6 |
| −2 1 1 | 3.2027 | 27.83 | 2 | 116.6 | 14.2 | 67.1 | 32.6 |
| 2 0 0 | 3.1978 | 27.88 | 2 | 71.7 | 5.3 | 30.4 | 6.7 |
| 1 0 3 | 3.1286 | 28.51 | 2 | 102.0 | 10.3 | 48.3 | 16.1 |
| 0 2 3 | 3.1254 | 28.54 | 2 | 80.1 | 6.3 | 35.2 | 8.6 |
| 1 3 0 | 3.1131 | 28.65 | 2 | 88.3 | 7.6 | 33.3 | 7.6 |
| 1 2 2 | 3.0985 | 28.79 | 2 | 84.0 | 6.8 | 81.7 | 45.4 |
| −1 2 3 | 3.0628 | 29.13 | 2 | 119.6 | 13.5 | 42.9 | 12.2 |
| −1 3 2 | 3.0553 | 29.21 | 2 | 142.5 | 19.1 | 97.3 | 62.8 |
| 1 2 −3 | 3.0365 | 29.39 | 2 | 65.4 | 4.0 | 46.7 | 14.3 |
| 1 −3 2 | 3.0300 | 29.46 | 2 | 101.0 | 9.4 | 57.8 | 21.8 |
| 2 1 −1 | 2.9973 | 29.78 | 2 | 147.8 | 19.7 | 64.3 | 26.4 |
| −2 1 2 | 2.9817 | 29.94 | 2 | 140.3 | 17.5 | 67.5 | 28.8 |
| −2 2 1 | 2.9778 | 29.98 | 2 | 129.1 | 14.8 | 54.1 | 18.4 |
| 2 0 1 | 2.9728 | 30.04 | 2 | 82.0 | 5.9 | 54.9 | 18.9 |
| 2 1 0 | 2.9710 | 30.05 | 2 | 62.8 | 3.5 | 45.2 | 12.8 |
| 1 −2 3 | 2.9301 | 30.48 | 2 | 248.3 | 52.8 | 127.9 | 100.0 |
| 0 0 4 | 2.9282 | 30.50 | 2 | 50.2 | 2.2 | 45.9 | 12.9 |
| 1 3 −2 | 2.9224 | 30.57 | 2 | 144.6 | 17.8 | 82.9 | 41.8 |
| 1 1 3 | 2.9210 | 30.58 | 2 | 118.3 | 11.9 | 50.0 | 15.2 |
| 1 3 1 | 2.9098 | 30.70 | 2 | 96.1 | 7.8 | 77.2 | 35.9 |
| 0 4 0 | 2.9066 | 30.74 | 2 | 94.9 | 7.6 | 44.3 | 11.8 |
| 0 1 −4 | 2.8959 | 30.85 | 2 | 163.9 | 22.4 | 79.9 | 38.1 |
| 0 4 −1 | 2.8763 | 31.07 | 2 | 221.0 | 40.2 | 114.4 | 77.1 |
| 0 3 −3 | 2.8699 | 31.14 | 2 | 80.6 | 5.3 | 47.7 | 13.4 |
| 2 1 −2 | 2.8409 | 31.47 | 2 | 37.5 | 1.1 | 46.1 | 12.2 |
| 1 0 −4 | 2.8293 | 31.60 | 2 | 71.0 | 4.0 | 50.2 | 14.4 |
| 1 −4 0 | 2.8105 | 31.81 | 2 | 92.9 | 6.8 | 55.0 | 17.1 |
| −2 2 2 | 2.7847 | 32.12 | 2 | 63.9 | 3.1 | 41.8 | 9.7 |
| 2 1 1 | 2.7751 | 32.23 | 2 | 71.2 | 3.8 | 37.2 | 7.6 |
| 0 4 1 | 2.7688 | 32.31 | 2 | 56.9 | 2.4 | 41.3 | 9.3 |
| −1 1 4 | 2.7415 | 32.64 | 2 | 123.6 | 11.3 | 83.1 | 37.1 |
| 1 −4 1 | 2.7406 | 32.65 | 2 | 67.6 | 3.4 | 49.7 | 13.3 |
| 2 −3 0 | 2.6721 | 33.51 | 2 | 114.8 | 9.2 | 66.7 | 22.7 |
| −2 1 3 | 2.6533 | 33.75 | 2 | 59.4 | 2.4 | 40.4 | 8.3 |
| −2 3 1 | 2.6458 | 33.85 | 2 | 90.5 | 5.6 | 45.3 | 10.3 |
| 2 0 2 | 2.6435 | 33.88 | 2 | 53.7 | 2.0 | 50.3 | 12.7 |
| −1 3 3 | 2.6433 | 33.89 | 2 | 134.8 | 12.4 | 80.1 | 32.2 |
| 1 2 3 | 2.6079 | 34.36 | 2 | 96.1 | 6.1 | 39.6 | 7.6 |
| 1 3 2 | 2.6029 | 34.43 | 2 | 52.4 | 1.8 | 40.8 | 8.1 |
| 2 −2 2 | 2.5675 | 34.92 | 2 | 62.1 | 2.5 | 57.7 | 15.8 |
| 2 2 −2 | 2.5665 | 34.93 | 2 | 115.7 | 8.5 | 40.6 | 7.8 |
| 1 −1 4 | 2.5336 | 35.40 | 2 | 42.8 | 1.1 | 37.1 | 6.4 |
| 1 0 4 | 2.5220 | 35.57 | 2 | 125.2 | 9.6 | 16.2 | 1.2 |
| 1 4 −1 | 2.5198 | 35.60 | 2 | 85.5 | 4.5 | 38.1 | 6.6 |
| 2 2 1 | 2.4895 | 36.05 | 2 | 60.5 | 2.2 | 37.4 | 6.3 |
| 2 0 −4 | 2.3433 | 38.38 | 2 | 108.1 | 6.1 | 77.9 | 24.2 |
| 2 −1 3 | 2.3356 | 38.51 | 2 | 137.9 | 9.8 | 51.4 | 10.5 |
| 2 3 −1 | 2.3293 | 38.62 | 2 | 167.0 | 14.3 | 82.8 | 27.0 |
| 0 5 −1 | 2.3171 | 38.83 | 2 | 32.7 | 0.5 | 48.9 | 9.3 |
| 1 −4 3 | 2.2944 | 39.23 | 2 | 68.6 | 2.3 | 40.5 | 6.3 |
| 1 3 3 | 2.2841 | 39.42 | 2 | 59.0 | 1.7 | 44.4 | 7.5 |
| 0 1 5 | 2.2610 | 39.84 | 2 | 153.2 | 11.2 | 72.2 | 19.4 |
| −1 1 5 | 2.2599 | 39.86 | 2 | 93.7 | 4.2 | 47.3 | 8.3 |
| 1 4 2 | 2.2042 | 40.91 | 2 | 120.5 | 6.5 | 65.6 | 15.3 |
| −1 5 2 | 2.1216 | 42.58 | 2 | 98.8 | 4.0 | 56.8 | 10.7 |
| 3 1 0 | 2.0430 | 44.30 | 2 | 55.0 | 1.1 | 59.5 | 10.9 |
| 1 3 −5 | 2.0110 | 45.05 | 2 | 51.9 | 1.0 | 53.2 | 8.5 |
| −3 3 1 | 2.0044 | 45.20 | 2 | 71.5 | 1.8 | 45.3 | 6.1 |
| 3 −3 0 | 1.9995 | 45.32 | 2 | 90.1 | 2.9 | 65.8 | 12.9 |
| −1 3 5 | 1.9655 | 46.15 | 2 | 95.0 | 3.1 | 51.4 | 7.6 |
| −3 2 3 | 1.9546 | 46.42 | 2 | 119.3 | 4.8 | 61.7 | 10.9 |
| 0 0 6 | 1.9521 | 46.48 | 2 | 110.5 | 4.1 | 49.4 | 7.0 |
| 3 −1 2 | 1.9380 | 46.84 | 2 | 144.9 | 7.0 | 83.7 | 19.7 |
| 1 −6 0 | 1.9373 | 46.86 | 2 | 97.3 | 3.1 | 47.2 | 6.3 |
| 3 2 −1 | 1.9363 | 46.88 | 2 | 107.0 | 3.8 | 56.6 | 9.0 |
| 3 2 0 | 1.9106 | 47.55 | 2 | 57.1 | 1.0 | 49.5 | 6.7 |
| 0 6 1 | 1.8872 | 48.18 | 2 | 107.6 | 3.6 | 52.2 | 7.3 |
| 3 0 −4 | 1.8628 | 48.85 | 2 | 116.8 | 4.1 | 52.3 | 7.2 |
| 1 −6 2 | 1.8591 | 48.96 | 2 | 77.8 | 1.8 | 57.3 | 8.5 |
| −3 3 3 | 1.8565 | 49.03 | 2 | 77.0 | 1.8 | 48.8 | 6.2 |
| 1 4 −5 | 1.8345 | 49.66 | 2 | 111.7 | 3.6 | 77.1 | 15.2 |
| 1 −5 4 | 1.8319 | 49.73 | 2 | 68.7 | 1.4 | 59.6 | 9.0 |
| −1 2 6 | 1.8304 | 49.77 | 2 | 82.6 | 2.0 | 63.7 | 10.3 |
| −1 6 2 | 1.8200 | 50.08 | 2 | 108.1 | 3.3 | 51.1 | 6.5 |
| 1 5 −4 | 1.8071 | 50.46 | 2 | 112.1 | 3.5 | 54.5 | 7.4 |
| −1 4 5 | 1.7887 | 51.02 | 2 | 58.0 | 0.9 | 55.1 | 7.4 |
| 2 −1 5 | 1.7854 | 51.12 | 2 | 101.1 | 2.8 | 53.7 | 7.0 |
| 3 3 −1 | 1.7827 | 51.20 | 2 | 86.9 | 2.0 | 56.9 | 7.8 |
| −2 1 6 | 1.7727 | 51.51 | 2 | 115.4 | 3.6 | 54.8 | 7.2 |
| 2 0 5 | 1.7667 | 51.70 | 2 | 109.3 | 3.2 | 65.8 | 10.3 |
| −2 6 1 | 1.7626 | 51.83 | 2 | 99.1 | 2.6 | 61.4 | 8.9 |
| 2 5 0 | 1.7588 | 51.95 | 2 | 126.7 | 4.2 | 71.1 | 12.0 |
| 2 5 −2 | 1.7560 | 52.04 | 2 | 106.8 | 3.0 | 65.3 | 10.1 |
| 0 4 5 | 1.7554 | 52.06 | 2 | 113.4 | 3.4 | 61.3 | 8.9 |
| 0 5 4 | 1.7528 | 52.14 | 2 | 105.9 | 2.9 | 59.8 | 8.4 |
| 1 1 6 | 1.7415 | 52.50 | 2 | 115.2 | 3.4 | 69.7 | 11.3 |
| 3 2 −4 | 1.7341 | 52.74 | 2 | 91.2 | 2.1 | 56.2 | 7.3 |
| −3 3 4 | 1.7338 | 52.75 | 2 | 65.9 | 1.1 | 51.2 | 6.0 |
| −3 4 3 | 1.7320 | 52.82 | 2 | 100.9 | 2.6 | 57.1 | 7.5 |
| 1 6 1 | 1.7314 | 52.83 | 2 | 129.9 | 4.3 | 77.5 | 13.8 |
| 0 5 −5 | 1.7219 | 53.15 | 2 | 172.0 | 7.4 | 102.0 | 23.7 |
| −1 3 6 | 1.7186 | 53.26 | 2 | 93.7 | 2.2 | 56.6 | 7.3 |
| 3 0 −5 | 1.7108 | 53.52 | 2 | 57.0 | 0.8 | 55.3 | 6.9 |
| 3 −5 0 | 1.7045 | 53.73 | 2 | 75.0 | 1.4 | 62.1 | 8.6 |
| −3 5 1 | 1.7017 | 53.83 | 2 | 144.6 | 5.1 | 80.4 | 14.4 |
| 3 3 1 | 1.6999 | 53.89 | 2 | 70.3 | 1.2 | 52.8 | 6.2 |
| 0 6 3 | 1.6820 | 54.51 | 2 | 64.8 | 1.0 | 66.6 | 9.7 |
| −3 2 5 | 1.6692 | 54.97 | 2 | 99.5 | 2.3 | 58.1 | 7.3 |
| 0 7 0 | 1.6609 | 55.26 | 2 | 100.7 | 2.3 | 55.1 | 6.5 |
| 2 4 −5 | 1.6518 | 55.59 | 2 | 72.4 | 1.2 | 54.7 | 6.3 |
| 0 2 −7 | 1.6440 | 55.88 | 2 | 88.3 | 1.7 | 66.1 | 9.2 |
| 1 −6 4 | 1.6428 | 55.92 | 2 | 153.5 | 5.2 | 79.0 | 13.1 |
| 0 1 7 | 1.6375 | 56.12 | 2 | 91.2 | 1.8 | 59.2 | 7.3 |
| 1 2 −7 | 1.6345 | 56.23 | 2 | 60.4 | 0.8 | 60.9 | 7.7 |
| −4 1 2 | 1.6188 | 56.83 | 2 | 103.0 | 2.3 | 70.3 | 10.1 |
| 3 2 3 | 1.6157 | 56.95 | 2 | 75.5 | 1.2 | 65.7 | 8.8 |
| 3 2 −5 | 1.6145 | 56.99 | 2 | 89.8 | 1.7 | 57.6 | 6.7 |
| −4 2 2 | 1.6014 | 57.51 | 2 | 82.3 | 1.4 | 70.2 | 9.9 |
| −1 2 7 | 1.5980 | 57.64 | 2 | 86.0 | 1.5 | 55.6 | 6.2 |
| −1 7 2 | 1.5883 | 58.02 | 2 | 116.0 | 2.7 | 72.3 | 10.3 |
| 2 1 −7 | 1.5703 | 58.75 | 2 | 91.1 | 1.6 | 63.4 | 7.8 |
| 2 −7 1 | 1.5607 | 59.15 | 2 | 104.7 | 2.1 | 75.7 | 11.0 |
| 3 −5 3 | 1.5282 | 60.54 | 2 | 95.0 | 1.7 | 70.9 | 9.3 |
| 2 5 3 | 1.5231 | 60.76 | 2 | 88.1 | 1.4 | 57.9 | 6.2 |
| 1 −3 7 | 1.5090 | 61.39 | 2 | 60.0 | 0.6 | 58.4 | 6.2 |
| 4 −1 2 | 1.5051 | 61.56 | 2 | 74.5 | 1.0 | 68.3 | 8.4 |

### Limits

As a test, six supercells were drawn from the harmonic phonons' own distribution of displacements, with zero-point motion. This is the rms force that the harmonic constants miss in them, as a share of the whole, at the first of 100, 300 and 600 K where it passes 40%. The test's supercell is smaller than the phonons', and has harmonic constants of its own. A large share need not shift an element's mean frequency much.

| T (K) | All atoms of F3 | Na | Si | Cl | Cu | Zn | Se |
| --- | --- | --- | --- | --- | --- | --- | --- |
| 300 | 43% | 62% | 30% | 49% | 57% | 27% | 30% |

Texture, absorption, anomalous scattering and diffuse scattering are left out. Each ordering is periodic, so lines that come only from its order would be weaker, broader or absent in a disordered sample. In F3 43% of the rms force at 300 K isn't harmonic, so its values at that temperature and above are rough. No separate long-range electric term is added to the phonons, so the splitting of longitudinal from transverse optical modes is missing at Γ and rough near it.

## Local structure and the atoms' vibrations of polymorph F3

The phonons here are calculated in the learned interatomic potential that was used for the structure search.

Total scattering and X-ray absorption fine structure see distances between atoms, blurred by vibration. Neighbours tend to move together, so the blur is less than their separate motions would give. For two atoms joined by the unit vector d, the mean square relative displacement is σ² = d·U₁·d + d·U₂·d − 2⟨(d·u₁)(d·u₂)⟩, where U is an atom's own mean square displacement and the last term is summed over all the phonons with their phases.

Polymorph F3's values are those of ordering F3-1 (P1, 33 atoms) alone. It stands for 100% of the weight at 300 K, which is its own and that of any other orderings that weren't calculated and are assigned to it. It is periodic, so disorder among the sites isn't included.

### Polymorph F3

The phonons are the learned potential's, from a supercell of 1419 atoms and a mesh of 12×6×6 wave vectors. Distances are those of its static structure, with no thermal expansion.

#### Near contacts

Each row is a set of contacts that symmetry makes equal, in the first shell of its two elements. Two elements are listed if their shortest distance is within 1.25 times the larger of their nearest-neighbour distances. A shell ends at the widest gap in their distances that begins within 1.35 times the shortest. σ² is in Å². The last column is the share of the two atoms' separate motion at 300 K that their moving together removes.

| Pair | Length (Å) | In the primitive cell | σ² at 20 K | σ² at 100 K | σ² at 200 K | σ² at 300 K | σ² at 450 K | σ² at 600 K | Correlation |
| --- | --- | --- | --- | --- | --- | --- | --- | --- | --- |
| Na–Cl | 2.676 | 1 | 0.0062 | 0.0072 | 0.0108 | 0.0150 | 0.0217 | 0.0285 | 82% |
| Na–Cl | 2.706 | 1 | 0.0064 | 0.0077 | 0.0117 | 0.0165 | 0.0239 | 0.0315 | 74% |
| Na–Cl | 2.726 | 1 | 0.0066 | 0.0083 | 0.0129 | 0.0183 | 0.0266 | 0.0351 | 71% |
| Na–Cl | 2.729 | 1 | 0.0070 | 0.0088 | 0.0139 | 0.0196 | 0.0287 | 0.0378 | 77% |
| Na–Cl | 2.732 | 1 | 0.0068 | 0.0085 | 0.0132 | 0.0186 | 0.0271 | 0.0358 | 73% |
| Na–Cl | 2.734 | 1 | 0.0067 | 0.0084 | 0.0131 | 0.0186 | 0.0270 | 0.0357 | 72% |
| Na–Cl | 2.751 | 1 | 0.0070 | 0.0089 | 0.0140 | 0.0198 | 0.0290 | 0.0383 | 70% |
| Na–Cl | 2.787 | 1 | 0.0073 | 0.0099 | 0.0160 | 0.0229 | 0.0335 | 0.0443 | 66% |
| Na–Cl | 2.808 | 1 | 0.0081 | 0.0109 | 0.0179 | 0.0257 | 0.0377 | 0.0499 | 63% |
| Na–Cl | 2.854 | 1 | 0.0096 | 0.0150 | 0.0260 | 0.0378 | 0.0559 | 0.0742 | 53% |
| Na–Cl | 2.856 | 1 | 0.0084 | 0.0122 | 0.0205 | 0.0295 | 0.0435 | 0.0577 | 55% |
| Na–Cl | 2.865 | 1 | 0.0092 | 0.0138 | 0.0237 | 0.0344 | 0.0508 | 0.0673 | 53% |
| Na–Cl | 2.866 | 1 | 0.0082 | 0.0124 | 0.0211 | 0.0304 | 0.0449 | 0.0595 | 51% |
| Na–Cl | 2.881 | 1 | 0.0083 | 0.0129 | 0.0220 | 0.0319 | 0.0470 | 0.0624 | 61% |
| Na–Cl | 2.894 | 1 | 0.0098 | 0.0161 | 0.0282 | 0.0412 | 0.0609 | 0.0809 | 49% |
| Na–Cl | 2.895 | 1 | 0.0091 | 0.0138 | 0.0237 | 0.0344 | 0.0509 | 0.0674 | 52% |
| Na–Cl | 2.911 | 1 | 0.0103 | 0.0164 | 0.0288 | 0.0420 | 0.0622 | 0.0826 | 50% |
| Na–Cl | 2.912 | 1 | 0.0102 | 0.0169 | 0.0299 | 0.0437 | 0.0647 | 0.0859 | 50% |
| Na–Cl | 2.922 | 1 | 0.0110 | 0.0180 | 0.0319 | 0.0466 | 0.0691 | 0.0917 | 55% |
| Na–Cl | 2.937 | 1 | 0.0095 | 0.0151 | 0.0263 | 0.0382 | 0.0565 | 0.0750 | 54% |
| Na–Cl | 2.965 | 1 | 0.0140 | 0.0279 | 0.0516 | 0.0761 | 0.1134 | 0.1508 | 43% |
| Na–Cl | 2.982 | 1 | 0.0115 | 0.0210 | 0.0380 | 0.0558 | 0.0829 | 0.1101 | 61% |
| Na–Cl | 2.988 | 1 | 0.0121 | 0.0220 | 0.0400 | 0.0588 | 0.0874 | 0.1161 | 38% |
| Na–Cl | 2.995 | 1 | 0.0122 | 0.0225 | 0.0410 | 0.0602 | 0.0896 | 0.1191 | 39% |
| Na–Cl | 2.998 | 1 | 0.0133 | 0.0289 | 0.0537 | 0.0794 | 0.1183 | 0.1573 | 44% |
| Na–Cl | 3.077 | 1 | 0.0151 | 0.0365 | 0.0690 | 0.1023 | 0.1527 | 0.2032 | 35% |
| Na–Se | 3.029 | 1 | 0.0073 | 0.0117 | 0.0203 | 0.0295 | 0.0437 | 0.0579 | 64% |
| Na–Se | 3.080 | 1 | 0.0080 | 0.0132 | 0.0232 | 0.0339 | 0.0503 | 0.0667 | 68% |
| Na–Se | 3.147 | 1 | 0.0078 | 0.0133 | 0.0234 | 0.0342 | 0.0507 | 0.0673 | 42% |
| Si–Cl | 2.018 | 1 | 0.0019 | 0.0019 | 0.0019 | 0.0021 | 0.0026 | 0.0032 | 96% |
| Si–Cl | 2.022 | 1 | 0.0019 | 0.0019 | 0.0020 | 0.0022 | 0.0027 | 0.0032 | 96% |
| Si–Cl | 2.025 | 1 | 0.0019 | 0.0019 | 0.0020 | 0.0022 | 0.0027 | 0.0033 | 96% |
| Si–Cl | 2.032 | 1 | 0.0019 | 0.0019 | 0.0020 | 0.0023 | 0.0028 | 0.0034 | 96% |
| Si–Cl | 2.043 | 1 | 0.0020 | 0.0020 | 0.0021 | 0.0024 | 0.0029 | 0.0036 | 96% |
| Si–Cl | 2.046 | 1 | 0.0020 | 0.0020 | 0.0021 | 0.0024 | 0.0030 | 0.0037 | 96% |
| Si–Cl | 2.055 | 1 | 0.0020 | 0.0020 | 0.0022 | 0.0024 | 0.0030 | 0.0038 | 97% |
| Si–Cl | 2.059 | 1 | 0.0020 | 0.0021 | 0.0022 | 0.0025 | 0.0032 | 0.0039 | 97% |
| Si–Cl | 2.081 | 1 | 0.0021 | 0.0022 | 0.0023 | 0.0027 | 0.0034 | 0.0042 | 94% |
| Si–Se | 2.187 | 1 | 0.0017 | 0.0017 | 0.0019 | 0.0023 | 0.0029 | 0.0036 | 96% |
| Si–Se | 2.198 | 1 | 0.0017 | 0.0018 | 0.0020 | 0.0023 | 0.0030 | 0.0038 | 97% |
| Si–Se | 2.222 | 1 | 0.0018 | 0.0018 | 0.0020 | 0.0024 | 0.0032 | 0.0040 | 95% |
| Cu–Cl | 2.255 | 1 | 0.0031 | 0.0035 | 0.0050 | 0.0068 | 0.0097 | 0.0128 | 89% |
| Cu–Cl | 2.367 | 1 | 0.0046 | 0.0069 | 0.0114 | 0.0164 | 0.0241 | 0.0319 | 81% |
| Zn–Cl | 2.235 | 1 | 0.0023 | 0.0024 | 0.0030 | 0.0038 | 0.0053 | 0.0069 | 93% |
| Zn–Cl | 2.252 | 1 | 0.0024 | 0.0026 | 0.0033 | 0.0042 | 0.0059 | 0.0076 | 93% |
| Zn–Cl | 2.267 | 1 | 0.0026 | 0.0027 | 0.0035 | 0.0045 | 0.0063 | 0.0082 | 93% |
| Zn–Cl | 2.276 | 1 | 0.0026 | 0.0027 | 0.0035 | 0.0046 | 0.0064 | 0.0084 | 91% |
| Zn–Cl | 2.291 | 1 | 0.0027 | 0.0029 | 0.0038 | 0.0050 | 0.0070 | 0.0091 | 91% |
| Zn–Cl | 2.298 | 1 | 0.0027 | 0.0030 | 0.0039 | 0.0052 | 0.0074 | 0.0096 | 91% |
| Zn–Cl | 2.302 | 1 | 0.0028 | 0.0030 | 0.0040 | 0.0053 | 0.0075 | 0.0098 | 90% |
| Zn–Cl | 2.305 | 1 | 0.0028 | 0.0030 | 0.0040 | 0.0053 | 0.0075 | 0.0098 | 90% |
| Zn–Cl | 2.312 | 1 | 0.0028 | 0.0031 | 0.0041 | 0.0055 | 0.0078 | 0.0102 | 88% |
| Cu–Se | 2.328 | 1 | 0.0022 | 0.0025 | 0.0035 | 0.0049 | 0.0070 | 0.0092 | 93% |
| Zn–Se | 2.415 | 1 | 0.0021 | 0.0024 | 0.0033 | 0.0045 | 0.0065 | 0.0085 | 92% |
| Zn–Se | 2.439 | 1 | 0.0022 | 0.0025 | 0.0036 | 0.0050 | 0.0071 | 0.0094 | 91% |
| Zn–Se | 2.464 | 1 | 0.0024 | 0.0029 | 0.0043 | 0.0060 | 0.0087 | 0.0115 | 88% |

Where a shell is narrow, a measurement sees its thermal σ² and the static variance of its lengths added together. By kind, and split at any gap of over 0.2 Å, these are:

| Pair | Contacts in the primitive cell | Mean length (Å) | Static variance (Å²) | Thermal σ² at 20 K (Å²) | At 300 K | Range of lengths (Å) | Range of σ² at 300 K |
| --- | --- | --- | --- | --- | --- | --- | --- |
| Na–Cl | 26 | 2.863 | 0.0111 | 0.0094 | 0.0391 | 2.676 to 3.077 | 0.0150 to 0.1023 |
| Na–Se | 3 | 3.085 | 0.0023 | 0.0077 | 0.0325 | 3.029 to 3.147 | 0.0295 to 0.0342 |
| Si–Cl | 9 | 2.042 | 0.0004 | 0.0020 | 0.0024 | 2.018 to 2.081 | 0.0021 to 0.0027 |
| Si–Se | 3 | 2.202 | 0.0002 | 0.0018 | 0.0023 | 2.187 to 2.222 | 0.0023 to 0.0024 |
| Cu–Cl | 2 | 2.311 | 0.0031 | 0.0038 | 0.0116 | 2.255 to 2.367 | 0.0068 to 0.0164 |
| Zn–Cl | 9 | 2.282 | 0.0006 | 0.0026 | 0.0048 | 2.235 to 2.312 | 0.0038 to 0.0055 |
| Cu–Se | 1 | 2.328 | 0.0000 | 0.0022 | 0.0049 | 2.328 to 2.328 | 0.0049 to 0.0049 |
| Zn–Se | 3 | 2.439 | 0.0004 | 0.0023 | 0.0052 | 2.415 to 2.464 | 0.0045 to 0.0060 |

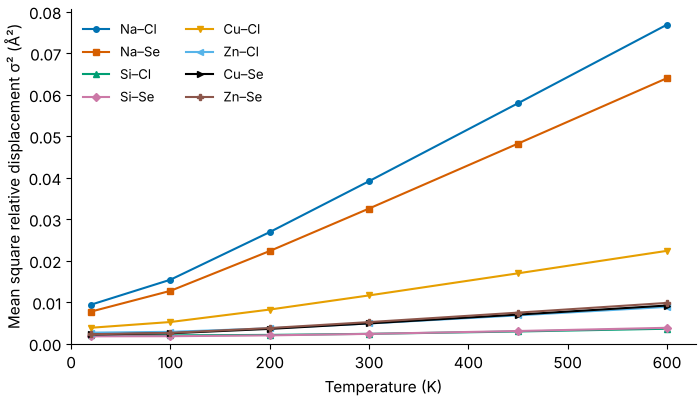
The mean σ² of each kind of near contact in F3. A stiff bond has a small value that rises slowly.

#### Pair distribution

Every pair within 13.5 Å adds a Gaussian of variance σ² at its distance. With ρᵢⱼ(r) the pairs of two elements per Å and per atom, each counted from both of its atoms, ρ the atoms per Å³ and w an element's weight, G(r) = Σ wᵢ·wⱼ·ρᵢⱼ(r)/(⟨w⟩²·r) − 4πr·ρ. Here ρ = 1/26.498. For X-rays w is taken as the atomic number, and for neutrons it is the natural element's scattering length in pymatgen's table. At 300 K, in 1/Å²:

| r (Å) | X-rays | neutrons |
| --- | --- | --- |
| 1.20 | −0.57 | −0.57 |
| 1.30 | −0.62 | −0.62 |
| 1.40 | −0.66 | −0.66 |
| 1.50 | −0.71 | −0.71 |
| 1.60 | −0.76 | −0.76 |
| 1.70 | −0.81 | −0.81 |
| 1.80 | −0.85 | −0.85 |
| 1.90 | −0.87 | −0.87 |
| 2.00 | 0.09 | 0.11 |
| 2.10 | −0.05 | −0.13 |
| 2.20 | 1.19 | 0.26 |
| 2.30 | 1.63 | 0.56 |
| 2.40 | 0.80 | −0.27 |
| 2.50 | −0.17 | −0.74 |
| 2.60 | −0.78 | −0.81 |
| 2.70 | −0.74 | −0.68 |
| 2.80 | −0.71 | −0.66 |
| 2.90 | −0.79 | −0.76 |
| 3.00 | −0.90 | −0.89 |
| 3.10 | −0.88 | −0.76 |
| 3.20 | −0.52 | −0.04 |
| 3.30 | −0.07 | 0.55 |
| 3.40 | 0.48 | 0.80 |
| 3.50 | 1.35 | 1.51 |
| 3.60 | 1.73 | 1.96 |
| 3.70 | 1.43 | 1.79 |
| 3.80 | 1.05 | 1.43 |
| 3.90 | 0.71 | 1.01 |
| 4.00 | 0.36 | 0.55 |
| 4.10 | 0.03 | 0.14 |
| 4.20 | −0.24 | −0.19 |
| 4.30 | −0.43 | −0.44 |
| 4.40 | −0.53 | −0.58 |
| 4.50 | −0.55 | −0.64 |
| 4.60 | −0.52 | −0.64 |
| 4.70 | −0.51 | −0.64 |
| 4.80 | −0.55 | −0.65 |
| 4.90 | −0.63 | −0.69 |
| 5.00 | −0.69 | −0.72 |
| 5.10 | −0.66 | −0.70 |
| 5.20 | −0.53 | −0.58 |
| 5.30 | −0.31 | −0.39 |
| 5.40 | −0.04 | −0.17 |
| 5.50 | 0.15 | 0.00 |
| 5.60 | 0.20 | 0.07 |
| 5.70 | 0.14 | 0.05 |
| 5.80 | 0.07 | 0.03 |
| 5.90 | 0.03 | 0.05 |
| 6.00 | 0.05 | 0.11 |
| 6.10 | 0.11 | 0.22 |
| 6.20 | 0.22 | 0.37 |
| 6.30 | 0.38 | 0.54 |
| 6.40 | 0.54 | 0.67 |
| 6.50 | 0.63 | 0.73 |
| 6.60 | 0.61 | 0.67 |
| 6.70 | 0.49 | 0.56 |
| 6.80 | 0.37 | 0.44 |
| 6.90 | 0.29 | 0.36 |
| 7.00 | 0.25 | 0.31 |
| 7.10 | 0.22 | 0.25 |
| 7.20 | 0.17 | 0.16 |
| 7.30 | 0.11 | 0.05 |
| 7.40 | 0.00 | −0.10 |
| 7.50 | −0.15 | −0.27 |
| 7.60 | −0.31 | −0.44 |
| 7.70 | −0.42 | −0.57 |
| 7.80 | −0.46 | −0.62 |
| 7.90 | −0.44 | −0.60 |
| 8.00 | −0.40 | −0.53 |

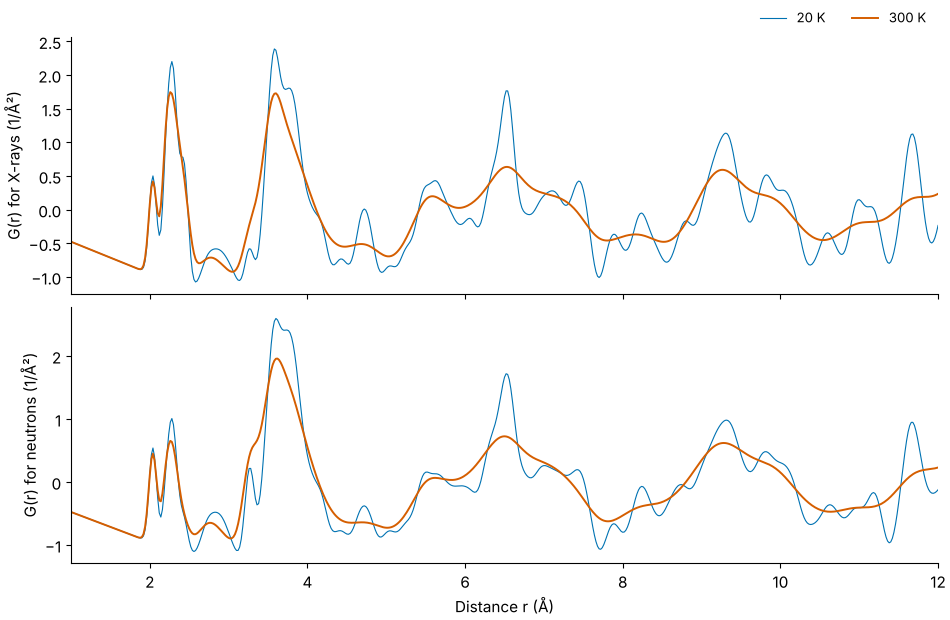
The reduced pair distribution function of F3 at 20 and 300 K, weighted for X-rays and for neutrons. The peaks' widths come from harmonic vibration alone, with no instrument's blur.

#### Kinetic energies and isotopes

An atom's kinetic energy K is half of its share of every mode's energy, and its mean force constant is its mass times its mean square angular frequency. K exceeds the classical 3kT/2 by an amount that, when hot, goes as the force constant over the mass, so among one element's sites the stiffest draws the heavy isotopes most. Modes too soft to count elsewhere are given their classical energy here. For a nominal isotope one unit heavier than the element's mean mass m, whether or not it has one, ln β = (K/kT − 3/2)/(m + 1), to first order in the mass. For the first site below at 300 K that is (40.468/25.852 − 1.5)/(22.99 + 1) = 2.73×10⁻³. Between two phases at equilibrium the difference of their 1000 ln β is the vibrational part of the fractionation, per thousand. In the heaviest elements the nucleus's size matters more.

| Element | Atoms | Nearest neighbour (Å) | K at 20 K (meV) | K at 300 K | K at 600 K | Force constant (N/m) | 1000 ln β at 300 K | At 600 K |
| --- | --- | --- | --- | --- | --- | --- | --- | --- |
| Na | 1 | 2.726 | 13.346 | 40.468 | 78.409 | 31 | 2.73 | 0.69 |
| Na | 1 | 2.676 | 11.162 | 40.053 | 78.199 | 24 | 2.06 | 0.52 |
| Na | 1 | 2.729 | 11.040 | 39.974 | 78.159 | 22 | 1.93 | 0.49 |
| Na | 1 | 2.732 | 12.994 | 40.438 | 78.395 | 31 | 2.68 | 0.68 |
| Na | 1 | 2.706 | 11.239 | 40.055 | 78.200 | 24 | 2.06 | 0.52 |
| Si | 1 | 2.022 | 40.245 | 54.032 | 85.806 | 378 | 20.29 | 5.49 |
| Si | 1 | 2.018 | 40.165 | 54.009 | 85.796 | 378 | 20.26 | 5.48 |
| Si | 1 | 2.025 | 40.184 | 53.983 | 85.780 | 377 | 20.22 | 5.47 |
| Cl | 1 | 2.018 | 16.978 | 42.941 | 79.770 | 127 | 4.42 | 1.17 |
| Cl | 1 | 2.022 | 16.815 | 42.969 | 79.785 | 128 | 4.45 | 1.18 |
| Cl | 1 | 2.046 | 16.575 | 42.668 | 79.609 | 118 | 4.13 | 1.09 |
| Cl | 1 | 2.059 | 16.597 | 42.543 | 79.534 | 113 | 4.00 | 1.05 |
| Cl | 1 | 2.025 | 16.804 | 42.842 | 79.712 | 124 | 4.31 | 1.14 |
| Cl | 1 | 2.032 | 17.168 | 42.865 | 79.719 | 124 | 4.34 | 1.15 |
| Cl | 1 | 2.081 | 17.548 | 42.599 | 79.552 | 114 | 4.05 | 1.06 |
| Cl | 1 | 2.305 | 15.152 | 41.169 | 78.771 | 69 | 2.54 | 0.64 |
| Cl | 1 | 2.267 | 14.009 | 40.981 | 78.678 | 63 | 2.34 | 0.60 |
| Cl | 1 | 2.312 | 15.212 | 41.159 | 78.765 | 68 | 2.53 | 0.64 |
| Cl | 1 | 2.298 | 14.672 | 41.037 | 78.704 | 65 | 2.40 | 0.61 |
| Cl | 1 | 2.302 | 14.092 | 40.889 | 78.628 | 61 | 2.24 | 0.57 |
| Cl | 1 | 2.276 | 14.649 | 41.123 | 78.750 | 68 | 2.49 | 0.63 |
| Cl | 1 | 2.252 | 14.228 | 41.118 | 78.750 | 68 | 2.48 | 0.63 |
| Cl | 1 | 2.255 | 16.631 | 41.729 | 79.061 | 85 | 3.13 | 0.80 |
| Cl | 1 | 2.235 | 14.194 | 41.267 | 78.829 | 72 | 2.64 | 0.68 |
| Cl | 1 | 2.055 | 16.349 | 42.535 | 79.533 | 113 | 3.99 | 1.05 |
| Cl | 1 | 2.043 | 16.671 | 42.656 | 79.602 | 117 | 4.12 | 1.09 |
| Cu | 1 | 2.255 | 10.197 | 40.089 | 78.221 | 67 | 0.79 | 0.20 |
| Zn | 1 | 2.267 | 14.293 | 41.106 | 78.741 | 124 | 1.36 | 0.35 |
| Zn | 1 | 2.235 | 14.723 | 41.328 | 78.859 | 136 | 1.49 | 0.38 |
| Zn | 1 | 2.276 | 14.628 | 41.232 | 78.807 | 131 | 1.43 | 0.36 |
| Se | 1 | 2.187 | 13.353 | 41.086 | 78.746 | 151 | 1.12 | 0.29 |
| Se | 1 | 2.198 | 13.162 | 41.068 | 78.735 | 149 | 1.11 | 0.29 |
| Se | 1 | 2.222 | 14.943 | 41.417 | 78.910 | 171 | 1.28 | 0.33 |

### Limits

As a test, six supercells were drawn from the harmonic phonons' own distribution of displacements, with zero-point motion. This is the rms force that the harmonic constants miss in them, as a share of the whole, at the first of 100, 300 and 600 K where it passes 40%. The test's supercell is smaller than the phonons', and has harmonic constants of its own. A large share need not shift an element's mean frequency much.

| T (K) | All atoms of F3 | Na | Si | Cl | Cu | Zn | Se |
| --- | --- | --- | --- | --- | --- | --- | --- |
| 300 | 43% | 62% | 30% | 49% | 57% | 27% | 30% |

The motion is harmonic, so the peaks are symmetric. These values have no error bar of their own. In F3 43% of the rms force at 300 K isn't harmonic, so its values at that temperature and above are rough. No separate long-range electric term is added to the phonons, so the splitting of longitudinal from transverse optical modes is missing at Γ and rough near it.

## Optical properties of Na5Zn3CuSi3Se3Cl18 in polymorph F3

Values are for ordering F3-1 (P1) alone. It stands for 100% of this polymorph's weight at 300 K, which includes any orderings that have no DFT of their own.

#### Set-up

The cell has 33 atoms, and these vectors in Å, which fix the axes x, y and z and all fractional coordinates: a₁ = (6.4927, -0.0084, -0.0094); a₂ = (-1.5197, 11.5203, -0.0226); a₃ = (-1.5256, -0.8920, 11.5295). The ground state is that of r²SCAN+rVV10 in VASP, at 600 eV on a 3×2×2 mesh, with 238 valence electrons.

```
       N       E                     dE             d eps       ncg     rms          rms(c)
DAV:   1    -0.271835080218E+03   -0.27184E+03   -0.63900E+00  3520   0.138E+01    0.453E+00
DAV:   2    -0.271758776736E+03    0.76303E-01   -0.97605E-01  4224   0.144E+01    0.326E+00
DAV:   3    -0.271755872994E+03    0.29037E-02   -0.14517E-01  4320   0.313E+00    0.185E+00
DAV:   4    -0.271753566717E+03    0.23063E-02   -0.46263E-02  4352   0.205E+00    0.257E-01
DAV:   5    -0.271752985405E+03    0.58131E-03   -0.14995E-02  4288   0.999E-01    0.194E-01
DAV:   6    -0.271752600764E+03    0.38464E-03   -0.12249E-03  4480   0.266E-01    0.133E-01
DAV:   7    -0.271752135260E+03    0.46550E-03   -0.59374E-04  4032   0.156E-01    0.333E-02
DAV:   8    -0.271752060660E+03    0.74600E-04   -0.11580E-04  3768   0.604E-02    0.275E-02
DAV:   9    -0.271752011018E+03    0.49642E-04   -0.35586E-05  2624   0.607E-02    0.108E-02
DAV:  10    -0.271751995313E+03    0.15705E-04   -0.13956E-04  3560   0.650E-02    0.117E-02
DAV:  11    -0.271752000318E+03   -0.50055E-05   -0.56446E-05  2992   0.331E-02
   1 F= -.27175200E+03 E0= -.27175200E+03  d E =-.464081E-13
```

Its density was then held while many empty bands were found on other meshes. ε₂ is the sum of the squared dipoles of all the vertical transitions at each energy, integrated by tetrahedra, and ε₁ follows from it by the Kramers–Kronig relation. This treats electrons and holes as independent, so it has no excitons, no local fields and no transitions that need a phonon. These are the optical run's main settings.

```
ENCUT = 600
NBANDS = 363
ISMEAR = -5
SIGMA = 0.03
METAGGA = R2SCAN
LUSE_VDW = True
BPARAM = 11.95
CPARAM = 0.0093
ICHARG = 11
LOPTICS = True
OMEGAMAX = 120
NEDOS = 12001
CSHIFT = 1e-06
```

#### Convergence

On the 4×2×2 mesh VASP's real part begins with the static tensor:

```
  frequency dependent      REAL DIELECTRIC FUNCTION (independent particle, no local field effects) density-density
     E(ev)        X           Y           Z          XY          YZ          ZX
    0.000000    3.144128    3.224382    3.167574    0.043582   -0.025698    0.013836
```

On the 5×3×3 mesh VASP's real part begins with the static tensor:

```
  frequency dependent      REAL DIELECTRIC FUNCTION (independent particle, no local field effects) density-density
     E(ev)        X           Y           Z          XY          YZ          ZX
    0.000000    3.146830    3.226519    3.171572    0.043305   -0.026554    0.014271
```

| Mesh | Distinct points | Bands | Complete to (eV) | Least direct gap (eV) | ε₁(0) along x | Along y | Along z | Mean |
| --- | --- | --- | --- | --- | --- | --- | --- | --- |
| 4×2×2 | 12 | 368 | 23.28 | 3.081 | 3.144 | 3.224 | 3.168 | 3.179 |
| 5×3×3 | 23 | 368 | 23.24 | 3.081 | 3.147 | 3.227 | 3.172 | 3.182 |

A run is complete up to its top band's lowest level, measured from the valence top. VASP rounds the number of bands up to suit its processors, so two meshes can have unlike numbers. The finer mesh is the one used from here on. As a check, the static limit was also summed directly from the dipoles at the mesh's points, as ε = 1 + (8π e²/V) Σ w r²/ΔE, where r² is the squared dipole as a mean over x, y and z, with e² = 14.400 eV Å, V = 861.93 Å³ and w each point's weight with its spins. That gives 3.178, against 3.182 from VASP. Up to 21 eV, where both runs are complete, this sum is 3.138 on the coarser mesh and 3.138 on the finer. The table shows how this sum and the oscillator strengths build up with the transitions' energy.

| Up to (eV) | ε₁(0) so far | Electrons' worth of strength |
| --- | --- | --- |
| 4 | 1.017 | 0.15 |
| 5 | 1.069 | 0.81 |
| 6 | 1.209 | 3.61 |
| 7 | 1.489 | 10.93 |
| 8 | 1.738 | 19.73 |
| 9 | 2.009 | 32.00 |
| 10 | 2.273 | 46.93 |
| 11 | 2.507 | 63.03 |
| 12 | 2.688 | 77.97 |
| 14 | 2.905 | 100.55 |
| 16 | 3.021 | 116.64 |
| 18 | 3.085 | 128.25 |
| 20 | 3.125 | 137.01 |
| 22 | 3.148 | 143.50 |
| 24 | 3.162 | 148.09 |
| 26 | 3.170 | 150.95 |
| 28 | 3.172 | 152.18 |
| 30 | 3.174 | 152.87 |
| all | 3.178 | 157.16 |

A complete set of bands would give about the cell's 238 electrons, so 81 are missing, all in transitions above 23.24 eV. One electron's strength at the energy ΔE adds (4π e² ħ²/mV)/ΔE² = 1.60 eV²/ΔE² to the static permittivity. So the permittivity here is too low, by at most 81 × 1.60/23.24² = 0.24, and by less as far as those transitions lie higher.

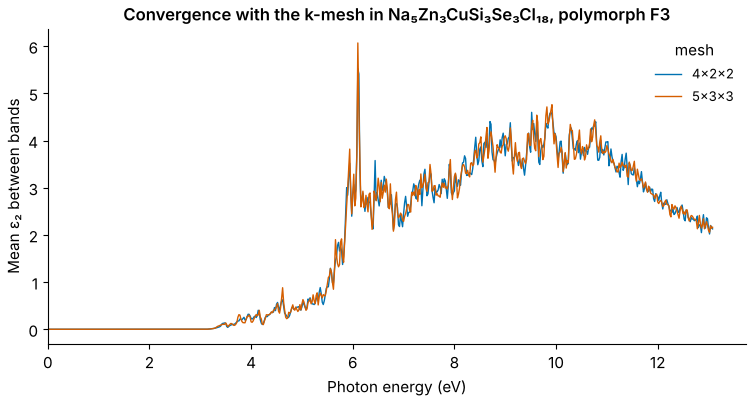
The mean ε₂ of transitions between bands on each k-mesh, as calculated, with no shift and no further smoothing.

#### The gap

The band edges were sought on the finer mesh and in a further run at the held density, at Γ and at the band edges' own points. These are VASP's levels in eV round the gap, where the edges and the least direct gap lie.

```
 k-point     1 :       0.0000    0.0000    0.0000
  band No.  band energies     occupation
    118       1.3024      2.00000
    119       1.4544      2.00000
    120       4.5356      0.00000
    121       4.9651      0.00000
```

So r²SCAN+rVV10 has the valence top at Γ and the conduction bottom at Γ, and its gap is 4.5356 − 1.4544 = 3.081 eV. The least direct gap is 3.081 eV, at Γ.

A semilocal functional tends to make gaps too narrow, so the levels were calculated again in the hybrid HSE06. A gap needs fewer k-points than a spectrum does. It was run at 500 eV on a 2×1×1 mesh, with the band edges' own points added at no weight where the mesh lacks them. r²SCAN was run first with the same settings and no rVV10, to give the starting orbitals and a gap to compare with.

```
 k-point     1 :       0.0000    0.0000    0.0000
  band No.  band energies     occupation
    118       1.3285      2.00000
    119       1.4807      2.00000
    120       4.6100      0.00000
    121       5.0060      0.00000
```

Its gap is 4.6100 − 1.4807 = 3.129 eV, and its least direct gap among these few points 3.129 eV. The hybrid then took these settings and cycles.

```
ENCUT = 500
NBANDS = 144
GGA = PE
LHFCALC = True
HFSCREEN = 0.20787
PRECFOCK = Fast
```

```
       N       E                     dE             d eps       ncg     rms          rms(c)
DAV:   1    -0.137419524064E+03   -0.13742E+03   -0.26542E+00   960   0.289E+01    0.310E+00
DAV:   2    -0.137478010888E+03   -0.58487E-01   -0.68700E-01   912   0.500E+00    0.329E+00
DAV:   3    -0.137474704641E+03    0.33062E-02   -0.59825E-02  1000   0.194E+00    0.255E+00
DAV:   4    -0.137472535585E+03    0.21691E-02   -0.11428E-02   792   0.895E-01    0.194E+00
DAV:   5    -0.137471894436E+03    0.64115E-03   -0.28560E-03   568   0.344E-01    0.147E+00
DAV:   6    -0.137471671474E+03    0.22296E-03   -0.14759E-03   496   0.179E-01    0.111E+00
DAV:   7    -0.137471577067E+03    0.94407E-04   -0.42072E-04   336   0.152E-01
   1 F= -.13747158E+03 E0= -.13747158E+03  d E =-.259703E-26
```

These are its levels at every point that was run.

```
 k-point     1 :       0.0000    0.0000    0.0000
  band No.  band energies     occupation
    118       0.3283      2.00000
    119       0.4262      2.00000
    120       4.7814      0.00000
    121       5.2946      0.00000
 k-point     2 :       0.5000    0.0000    0.0000
  band No.  band energies     occupation
    118       0.1379      2.00000
    119       0.3961      2.00000
    120       5.2750      0.00000
    121       5.5153      0.00000
```

The valence top lies at Γ and the conduction bottom at Γ, so the gap is 4.7814 − 0.4262 = 4.355 eV. Among these points the least direct gap is 4.355 eV, at Γ. At the same settings the hybrid thus changes the gap by +1.226 eV. Those settings, with no rVV10, a lower cutoff and fewer points, take the gap from r²SCAN+rVV10's 3.081 to 3.129 eV, which no error bar here covers. Against the gap of the spectrum's own bands, HSE06's lies 4.3552 − 3.0812 = 1.2740 eV higher. Moving all their empty levels up by that puts their least direct gap at 3.081 + 1.274 = 4.36 eV.

For an error bar both were run again on a 1×1×1 mesh. First r²SCAN, then HSE06:

```
 k-point     1 :       0.0000    0.0000    0.0000
  band No.  band energies     occupation
    118       1.3380      2.00000
    119       1.4865      2.00000
    120       4.6133      0.00000
    121       5.0126      0.00000
```

```
 k-point     1 :       0.0000    0.0000    0.0000
  band No.  band energies     occupation
    118       0.3147      2.00000
    119       0.4141      2.00000
    120       4.7924      0.00000
    121       5.3091      0.00000
```

Here the gaps are 4.6133 − 1.4865 = 3.127 eV and 4.7924 − 0.4141 = 4.378 eV, so the hybrid's change is +1.252 eV. HSE06's gaps on the two meshes differ by |4.3552 − 4.3783| = 0.0231 eV.

Heavy atoms' orbitals make up part of the band edges, so r²SCAN was also run with spinors and spin–orbit coupling, self-consistently on a 2×1×1 mesh with the band edges' own points added. Without the coupling it gave edges that are already printed above. These are the edges with it, where each level holds one electron.

```
 k-point     1 :       0.0000    0.0000    0.0000
  band No.  band energies     occupation
    235       1.3169      1.00000
    236       1.3169      1.00000
    237       1.5118      1.00000
    238       1.5118      1.00000
    239       4.6097      0.00000
    240       4.6098      0.00000
    241       5.0056      0.00000
    242       5.0056      0.00000
```

The gap goes from 4.6100 − 1.4807 = 3.129 eV to 4.6097 − 1.5118 = 3.098 eV, a change of -0.031 eV. Added to HSE06's gap, that gives 4.32 eV. The spectrum below leaves the coupling out.

#### Which transitions are allowed

A transition's oscillator strength along an axis is f = ΔE |r|² / (ħ²/2m), with r the dipole between its two states, read from VASP's file WAVEDER. It is added up over degenerate levels, for one spin. ħ²/2m is 3.810 eV Å². Here and below, physical constants are CODATA's. V1 is the highest filled band and C1 the lowest empty one. Here a transition counts as allowed if f reaches 0.05 along some axis, as forbidden if it stays under 0.001, and as weak in between. These are the lowest at the points of the further run, among those from at most the 11 highest filled bands to at most the 7 lowest empty ones, with r²SCAN+rVV10's own energies.

At Γ:

| ΔE (eV) | From | To | r² along x, y, z (Å²) | f along x | f along y | f along z | Kind |
| --- | --- | --- | --- | --- | --- | --- | --- |
| 3.081 | V1 (Cu d 84%) | C1 (Cl s 22%, Si s 20%, Cl p 14%, Zn s 12% and Se s 11%) | 0.0117, 0.0707, 0.0815 | 0.0095 | 0.0572 | 0.0659 | allowed |
| 3.233 | V2 (Cu d 82%) | C1 (Cl s 22%, Si s 20%, Cl p 14%, Zn s 12% and Se s 11%) | 0.1191, 0.0015, 0.0160 | 0.1011 | 0.0013 | 0.0136 | allowed |
| 3.511 | V1 (Cu d 84%) | C2 (Si s 31%, Cl p 20% and Se p 16%) | 0.0052, 0.0052, 0.0376 | 0.0048 | 0.0048 | 0.0346 | weak |
| 3.649 | V3 (Cu d 94%) | C1 (Cl s 22%, Si s 20%, Cl p 14%, Zn s 12% and Se s 11%) | 0.0005, 0.0002, 0.0002 | 0.0005 | 0.0002 | 0.0002 | forbidden |
| 3.663 | V2 (Cu d 82%) | C2 (Si s 31%, Cl p 20% and Se p 16%) | 0.0787, 0.0000, 0.0184 | 0.0757 | 0.0000 | 0.0177 | allowed |
| 3.751 | V4 (Cu d 96%) | C1 (Cl s 22%, Si s 20%, Cl p 14%, Zn s 12% and Se s 11%) | 0.0013, 0.0004, 0.0002 | 0.0012 | 0.0004 | 0.0001 | weak |
| 3.792 | V1 (Cu d 84%) | C3 (Si s 31%, Cl p 24%, Se p 14% and Zn s 13%) | 0.0077, 0.0042, 0.0134 | 0.0077 | 0.0042 | 0.0134 | weak |
| 3.795 | V5 (Cu d 95%) | C1 (Cl s 22%, Si s 20%, Cl p 14%, Zn s 12% and Se s 11%) | 0.0052, 0.0061, 0.0024 | 0.0052 | 0.0061 | 0.0024 | weak |
| 3.944 | V2 (Cu d 82%) | C3 (Si s 31%, Cl p 24%, Se p 14% and Zn s 13%) | 0.0171, 0.0019, 0.0007 | 0.0177 | 0.0020 | 0.0007 | weak |
| 3.951 | V1 (Cu d 84%) | C4 (Si s 41%, Cl p 27% and Se p 17%) | 0.0004, 0.0047, 0.0004 | 0.0005 | 0.0049 | 0.0004 | weak |
| 4.079 | V3 (Cu d 94%) | C2 (Si s 31%, Cl p 20% and Se p 16%) | 0.0072, 0.0066, 0.0025 | 0.0077 | 0.0070 | 0.0027 | weak |
| 4.103 | V2 (Cu d 82%) | C4 (Si s 41%, Cl p 27% and Se p 17%) | 0.0001, 0.0018, 0.0012 | 0.0001 | 0.0019 | 0.0013 | weak |

The lowest transition, at Γ, goes from Cu d 84% to Cl s 22%, Si s 20%, Cl p 14%, Zn s 12% and Se s 11%. It is allowed, with f = 0.066 along z.

#### The spectrum

These are rows of VASP's imaginary part, every 0.1 eV and then every 0.5, on the 5×3×3 mesh, from just under the gap, before any shift.

```
  frequency dependent IMAGINARY DIELECTRIC FUNCTION (independent particle, no local field effects) density-density
     E(ev)      X         Y         Z        XY        YZ        ZX
    2.800000    0.000000    0.000000    0.000000    0.000000    0.000000    0.000000
    2.900000    0.000000    0.000000    0.000000    0.000000    0.000000    0.000000
    3.000000    0.000000    0.000000    0.000000    0.000000    0.000000    0.000000
    3.100000    0.000068    0.000262    0.000200    0.000126    0.000198    0.000086
    3.200000    0.002717    0.010433    0.007958    0.005030    0.007859    0.003405
    3.300000    0.014004    0.040457    0.030059    0.020163    0.028695    0.011581
    3.400000    0.067472    0.142445    0.052491    0.080706    0.045698    0.013381
    3.500000    0.131413    0.202774    0.024256    0.110366   -0.000425   -0.028021
    3.600000    0.093631    0.092569    0.196861    0.044252    0.016451   -0.034809
    3.700000    0.143945    0.090189    0.089717    0.039906   -0.007279   -0.065748
    3.800000    0.303226    0.060789    0.255911    0.020727    0.040456   -0.072361
    3.900000    0.346955    0.082877    0.154587    0.034562    0.022882   -0.040353
    4.000000    0.265753    0.067936    0.107545    0.054268   -0.032209   -0.127962
    4.100000    0.451513    0.223997    0.278073    0.138745   -0.060891   -0.157461
    4.200000    0.344082    0.118640    0.236356    0.112208   -0.053763   -0.211851
    4.300000    0.365276    0.382093    0.170115    0.150889   -0.056255   -0.025738
    4.400000    0.443066    0.425989    0.344023    0.251025   -0.176795   -0.027657
    4.500000    0.551945    0.541133    0.364020    0.290941   -0.094885   -0.026878
    4.600000    0.732670    0.878957    0.350446    0.171069   -0.170901   -0.021082
    4.700000    0.265730    0.223846    0.185787    0.023352    0.061802    0.038638
    4.800000    0.464763    0.369800    0.486488   -0.047653    0.032492   -0.026151
    4.900000    0.474677    0.335127    0.446104   -0.010062    0.119703   -0.073873
    5.000000    0.621245    0.498069    0.486376    0.029499   -0.138791    0.024109
    5.100000    0.427530    0.469026    0.391514    0.076957   -0.034273    0.164521
    5.200000    0.487118    0.438273    0.650571    0.078630    0.131337    0.099005
    5.300000    0.659863    0.639958    1.121412    0.033085   -0.080952   -0.201216
    5.400000    0.700585    0.694496    0.538592    0.072540    0.039515   -0.028478
    5.500000    0.865912    1.026694    0.996311    0.212866   -0.388912    0.086938
    5.600000    0.714171    0.931427    1.155140    0.107078   -0.072641    0.002600
    5.700000    1.396067    1.537959    1.325594   -0.286675   -0.420639    0.164095
    5.800000    0.867524    2.235827    1.447704   -0.333555   -0.154863    0.291479
    5.900000    1.852376    4.804898    2.537453    0.614126   -1.838269   -0.254636
    6.000000    1.476115    4.370012    2.670243    0.125662   -1.639736    0.280543
    6.100000    2.265371    6.740761   11.754388   -0.380940   -5.922261    2.151714
    6.200000    1.935717    3.774859    3.558289   -0.580272   -1.766427    1.349492
    6.300000    1.956158    2.572019    2.815016   -0.250121   -0.716267    1.035041
    6.400000    1.543022    2.909023    2.257050    0.259411   -0.610756    0.425150
    6.500000    2.024226    3.765730    3.729027    0.545753   -0.180192    0.451670
    6.600000    2.233214    3.739974    2.608071    0.564174    0.333943    0.415043
    6.700000    2.014122    3.378757    2.150511    0.414170    0.058370    0.217785
    6.800000    1.550976    2.673145    1.709366    0.277732    0.445946    0.136352
    6.900000    1.828394    2.771958    2.437142   -0.290413    0.578193   -0.262719
    7.000000    2.105900    2.601965    2.149949    0.128559    0.430517   -0.056515
    7.100000    2.480644    2.758602    2.710337    0.317708    0.462354   -0.183565
    7.200000    2.944701    3.447738    2.562858   -0.083424    0.545804   -0.114113
    7.300000    3.294790    3.055502    2.726709    0.158722    0.467381   -0.110492
    7.400000    3.543178    3.161562    2.715497    0.310241    0.257767    0.015441
    7.500000    3.217060    3.365104    2.483961    0.104064    0.341786   -0.198767
    7.600000    3.422326    2.898223    2.789403    0.228185    0.383672   -0.124816
    7.700000    3.423833    2.762712    2.381064    0.160069    0.337498    0.055162
    7.800000    3.512105    2.785686    3.228097    0.133261    0.347981   -0.031422
    7.900000    3.593924    3.256695    3.397197    0.067122    0.514892   -0.080628
    8.000000    3.288298    2.974567    3.326479    0.086463    0.282345   -0.138156
    8.100000    3.362960    2.648457    3.048357    0.050700    0.008405   -0.024978
    8.200000    3.532125    2.975546    3.875337    0.244403    0.004196   -0.166284
    8.300000    3.457071    2.927060    3.183947    0.169929    0.299865   -0.460643
    8.400000    4.196147    3.780398    3.403446    0.226381    0.316342   -0.215936
    8.500000    4.529670    3.556093    3.616324    0.158404    0.321753    0.184669
    8.600000    4.033827    3.744423    3.486327    0.056669    0.262151    0.124843
    8.700000    4.338569    4.583374    3.501645    0.213330    0.452427   -0.079687
    8.800000    3.214593    3.333172    3.271753   -0.108761    0.284537   -0.363488
    8.900000    3.859189    4.021253    3.196595    0.071144    0.177308   -0.106779
    9.000000    4.070004    4.288877    3.912273    0.076457    0.239644   -0.164261
    9.100000    4.220786    4.454351    4.175392    0.316523    0.228426   -0.099592
    9.200000    3.804096    3.930039    4.215452    0.172626    0.094145   -0.055738
    9.300000    3.300053    3.344794    3.711906    0.168923    0.209951   -0.194729
    9.400000    3.750145    3.030599    3.668647    0.113589    0.205831   -0.056086
    9.500000    4.337844    3.164551    4.193036   -0.060613    0.310550   -0.644872
    9.600000    3.727709    3.624964    3.803482    0.056799    0.402818    0.079498
    9.700000    4.464758    3.096091    3.873259   -0.496672    0.202263   -0.527294
    9.800000    5.338068    3.297854    5.027504   -0.487414    0.611177   -0.471152
    9.900000    5.368852    3.343620    5.293427   -0.302559    0.547589   -0.766130
   10.000000    4.252452    3.710963    4.082952   -0.224973    0.501701   -0.112454
   10.100000    3.762303    3.565669    4.043943   -0.135269    0.360856    0.070688
   10.200000    3.455864    3.119562    3.364249    0.016564    0.179961   -0.167027
   10.300000    4.313258    4.163678    4.433077   -0.499673    0.611972   -0.346712
   10.400000    3.733005    3.518951    4.036173   -0.149328   -0.036156    0.002694
   10.500000    3.886779    3.240615    3.814361   -0.092451    0.010461   -0.091782
   10.600000    4.343719    3.631209    3.841872    0.084994    0.039817   -0.112893
   10.700000    4.099805    3.722260    3.907621    0.342175    0.233458    0.173276
   10.800000    4.039675    3.825027    3.740314   -0.075452    0.168686    0.031701
   10.900000    4.021501    3.631507    3.802628   -0.010501    0.254647   -0.194783
   11.000000    4.085684    3.562837    4.062247   -0.080588    0.212534   -0.305692
   11.100000    3.838731    3.182554    3.615147   -0.107644    0.092967   -0.324599
   11.200000    3.629241    2.972170    3.248678   -0.023886    0.097407   -0.059828
   11.300000    4.094487    3.169719    3.240589   -0.077594    0.193647   -0.075430
   11.400000    3.529040    2.999329    3.055995   -0.139211    0.103292   -0.102784
   11.500000    3.735296    3.099608    3.322289   -0.116206    0.170359    0.024704
   11.600000    3.666846    3.156600    3.565734    0.065964    0.195152   -0.047936
   11.700000    3.384097    2.946669    3.036018   -0.098364    0.238489    0.130315
   11.800000    3.004667    2.744999    2.897972   -0.100460    0.143950   -0.005571
   11.900000    2.893868    2.709721    3.003418   -0.150262    0.096457   -0.114931
   12.000000    2.820738    2.647458    2.571887   -0.109971   -0.006126    0.084858
   12.100000    2.546034    2.443321    2.724333   -0.022753   -0.017638   -0.003162
   12.200000    2.510369    2.721115    2.602073   -0.057138    0.023351   -0.133362
   12.300000    2.526609    2.572723    2.464749    0.027296    0.011361   -0.144146
   12.400000    2.459166    2.458680    2.454267    0.041448    0.029948   -0.080479
   12.500000    2.511637    2.385365    2.371337    0.034927   -0.065060   -0.030051
   12.600000    2.427016    2.425599    2.220585   -0.008396   -0.007238   -0.064853
   12.700000    2.263550    2.514772    2.327748   -0.025102   -0.042619   -0.092333
   12.800000    2.155772    2.235215    2.302440    0.046237   -0.029483   -0.007323
   12.900000    2.543666    2.293241    2.334872   -0.089612    0.012319   -0.142244
   13.000000    2.158066    2.120286    2.148843    0.035865   -0.012233   -0.057419
   13.500000    1.857950    2.074836    1.892622   -0.004002   -0.099985   -0.034461
   14.000000    1.649027    1.797367    1.712970    0.040576   -0.143585   -0.005689
   14.500000    1.391764    1.582118    1.534835    0.024935   -0.131774   -0.013539
   15.000000    1.392958    1.482302    1.472034    0.066647   -0.104180    0.100204
   15.500000    1.204691    1.205109    1.199023   -0.026981   -0.070321    0.075073
   16.000000    0.947902    1.050388    0.991185   -0.017087   -0.013075    0.047906
   16.500000    0.877151    0.922925    0.946249    0.056985   -0.040294    0.007587
   17.000000    0.823285    0.936798    0.887066   -0.000440   -0.006247    0.036563
   17.500000    0.797137    0.880587    0.822371   -0.009285   -0.031098    0.025713
   18.000000    0.678590    0.671579    0.686241    0.005399   -0.023181    0.008532
   18.500000    0.644524    0.624175    0.691588   -0.003503   -0.023461    0.000873
   19.000000    0.562944    0.568310    0.553574   -0.010910    0.002143    0.006174
   19.500000    0.510308    0.485632    0.521359    0.008016    0.019545    0.013390
   20.000000    0.462549    0.449825    0.473536    0.007557   -0.009725   -0.003298
   20.500000    0.401213    0.409157    0.390867   -0.003228   -0.020092   -0.004580
   21.000000    0.358249    0.378483    0.400103   -0.010422   -0.005528    0.004882
   21.500000    0.337772    0.347271    0.349961   -0.003769   -0.006397   -0.002676
   22.000000    0.324268    0.331511    0.334885    0.000941    0.000030    0.007419
   22.500000    0.279369    0.280668    0.270743   -0.011286   -0.009426    0.008952
   23.000000    0.240206    0.249839    0.240381   -0.005310   -0.002477   -0.001092
```

Every transition under 30 eV was moved up by the 1.274 eV that brings the gap to HSE06's, with its dipole kept, and ε₁ was found again. That takes the mean static permittivity from 3.18 to 2.91, with principal values from 2.86 to 2.96.

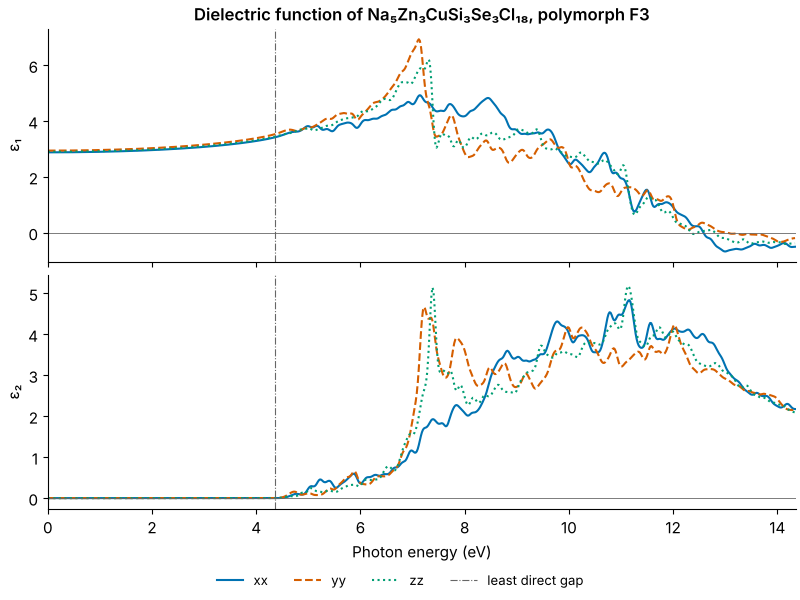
The real (top) and imaginary (bottom) diagonal parts of the dielectric tensor from independent transitions in r²SCAN+rVV10, moved up by 1.27 eV to HSE06's gap, smoothed by 0.05 eV.

The table gives the tensor that results, in the axes above, each value as a mean over 0.02 eV. The complex index is n + ik = √ε, the absorption coefficient is α = 4πk/λ, and the reflectance face on is |(√ε − 1)/(√ε + 1)|². In the table n, k and α are those of the mean of the tensor's diagonal, and R is the mean over its three principal polarisations.

| Energy (eV) | ε₁ xx | ε₁ yy | ε₁ zz | ε₁ xy | ε₁ xz | ε₁ yz | ε₂ xx | ε₂ yy | ε₂ zz | ε₂ xy | ε₂ xz | ε₂ yz | n | k | α (1/µm) | R (%) |
| --- | --- | --- | --- | --- | --- | --- | --- | --- | --- | --- | --- | --- | --- | --- | --- | --- |
| 0.0 | 2.88 | 2.94 | 2.90 | 0.03 | 0.01 | -0.02 | 0.00 | 0.00 | 0.00 | 0.00 | 0.00 | 0.00 | 1.706 | 0.000 | 0.00 | 6.8 |
| 0.5 | 2.89 | 2.95 | 2.91 | 0.03 | 0.01 | -0.02 | 0.00 | 0.00 | 0.00 | 0.00 | 0.00 | 0.00 | 1.707 | 0.000 | 0.00 | 6.8 |
| 1.0 | 2.90 | 2.96 | 2.92 | 0.04 | 0.01 | -0.02 | 0.00 | 0.00 | 0.00 | 0.00 | 0.00 | 0.00 | 1.711 | 0.000 | 0.00 | 6.9 |
| 1.5 | 2.93 | 2.99 | 2.95 | 0.04 | 0.01 | -0.02 | 0.00 | 0.00 | 0.00 | 0.00 | 0.00 | 0.00 | 1.719 | 0.000 | 0.00 | 7.0 |
| 2.0 | 2.96 | 3.03 | 2.98 | 0.04 | 0.01 | -0.02 | 0.00 | 0.00 | 0.00 | 0.00 | 0.00 | 0.00 | 1.730 | 0.000 | 0.00 | 7.1 |
| 2.5 | 3.01 | 3.09 | 3.03 | 0.04 | 0.01 | -0.03 | 0.00 | 0.00 | 0.00 | 0.00 | 0.00 | 0.00 | 1.745 | 0.000 | 0.00 | 7.4 |
| 3.0 | 3.08 | 3.16 | 3.10 | 0.05 | 0.01 | -0.03 | 0.00 | 0.00 | 0.00 | 0.00 | 0.00 | 0.00 | 1.764 | 0.000 | 0.00 | 7.6 |
| 3.4 | 3.15 | 3.23 | 3.17 | 0.05 | 0.01 | -0.03 | 0.00 | 0.00 | 0.00 | 0.00 | 0.00 | 0.00 | 1.784 | 0.000 | 0.00 | 7.9 |
| 3.5 | 3.17 | 3.26 | 3.19 | 0.05 | 0.02 | -0.03 | 0.00 | 0.00 | 0.00 | 0.00 | 0.00 | 0.00 | 1.790 | 0.000 | 0.00 | 8.0 |
| 3.6 | 3.19 | 3.28 | 3.21 | 0.05 | 0.02 | -0.04 | 0.00 | 0.00 | 0.00 | 0.00 | 0.00 | 0.00 | 1.796 | 0.000 | 0.00 | 8.1 |
| 3.7 | 3.21 | 3.30 | 3.24 | 0.06 | 0.02 | -0.04 | 0.00 | 0.00 | 0.00 | 0.00 | 0.00 | 0.00 | 1.803 | 0.000 | 0.00 | 8.2 |
| 3.8 | 3.23 | 3.33 | 3.26 | 0.06 | 0.02 | -0.04 | 0.00 | 0.00 | 0.00 | 0.00 | 0.00 | 0.00 | 1.810 | 0.000 | 0.00 | 8.3 |
| 3.9 | 3.26 | 3.36 | 3.29 | 0.06 | 0.02 | -0.04 | 0.00 | 0.00 | 0.00 | 0.00 | 0.00 | 0.00 | 1.817 | 0.000 | 0.00 | 8.4 |
| 4.0 | 3.29 | 3.39 | 3.31 | 0.07 | 0.02 | -0.04 | 0.00 | 0.00 | 0.00 | 0.00 | 0.00 | 0.00 | 1.825 | 0.000 | 0.00 | 8.5 |
| 4.1 | 3.32 | 3.42 | 3.34 | 0.07 | 0.02 | -0.04 | 0.00 | 0.00 | 0.00 | 0.00 | 0.00 | 0.00 | 1.834 | 0.000 | 0.00 | 8.7 |
| 4.2 | 3.35 | 3.46 | 3.38 | 0.07 | 0.02 | -0.04 | 0.00 | 0.00 | 0.00 | 0.00 | 0.00 | 0.00 | 1.843 | 0.000 | 0.00 | 8.8 |
| 4.3 | 3.39 | 3.50 | 3.42 | 0.08 | 0.02 | -0.04 | 0.00 | 0.00 | 0.00 | 0.00 | 0.00 | 0.00 | 1.854 | 0.000 | 0.00 | 9.0 |
| 4.4 | 3.44 | 3.56 | 3.46 | 0.09 | 0.02 | -0.04 | 0.00 | 0.00 | 0.00 | 0.00 | 0.00 | 0.00 | 1.867 | 0.000 | 0.01 | 9.1 |
| 4.5 | 3.49 | 3.62 | 3.51 | 0.11 | 0.02 | -0.04 | 0.00 | 0.02 | 0.01 | 0.01 | 0.01 | 0.01 | 1.882 | 0.003 | 0.13 | 9.4 |
| 4.6 | 3.57 | 3.70 | 3.56 | 0.14 | 0.01 | -0.04 | 0.03 | 0.08 | 0.05 | 0.04 | 0.02 | 0.05 | 1.901 | 0.013 | 0.63 | 9.6 |
| 4.7 | 3.62 | 3.69 | 3.58 | 0.11 | -0.03 | -0.10 | 0.09 | 0.17 | 0.05 | 0.10 | 0.01 | 0.04 | 1.906 | 0.026 | 1.26 | 9.7 |
| 4.8 | 3.60 | 3.56 | 3.70 | 0.01 | -0.02 | -0.09 | 0.10 | 0.12 | 0.04 | 0.06 | -0.03 | 0.00 | 1.903 | 0.022 | 1.09 | 9.7 |
| 4.9 | 3.69 | 3.73 | 3.66 | 0.07 | -0.01 | -0.09 | 0.07 | 0.10 | 0.17 | 0.04 | -0.03 | 0.02 | 1.921 | 0.029 | 1.46 | 10.0 |
| 5.0 | 3.91 | 3.82 | 3.84 | 0.11 | -0.03 | -0.08 | 0.26 | 0.15 | 0.13 | 0.08 | -0.11 | -0.03 | 1.964 | 0.046 | 2.31 | 10.6 |
| 5.1 | 3.71 | 3.80 | 3.61 | 0.06 | 0.04 | -0.13 | 0.24 | 0.05 | 0.18 | 0.01 | -0.07 | 0.02 | 1.926 | 0.041 | 2.11 | 10.0 |
| 5.2 | 3.91 | 3.90 | 3.73 | 0.10 | -0.01 | -0.15 | 0.56 | 0.07 | 0.17 | 0.01 | -0.11 | 0.00 | 1.962 | 0.069 | 3.62 | 10.6 |
| 5.3 | 3.70 | 4.06 | 3.79 | 0.18 | 0.03 | -0.14 | 0.27 | 0.09 | 0.10 | 0.07 | -0.12 | -0.03 | 1.963 | 0.040 | 2.14 | 10.6 |
| 5.4 | 3.74 | 4.13 | 3.80 | 0.19 | 0.15 | -0.12 | 0.41 | 0.27 | 0.20 | 0.18 | -0.08 | -0.05 | 1.973 | 0.074 | 4.06 | 10.8 |
| 5.5 | 3.61 | 4.17 | 3.85 | 0.03 | 0.24 | -0.08 | 0.10 | 0.12 | 0.10 | 0.05 | 0.00 | 0.00 | 1.969 | 0.028 | 1.55 | 10.6 |
| 5.6 | 3.87 | 4.21 | 4.06 | 0.12 | 0.12 | -0.14 | 0.33 | 0.37 | 0.22 | 0.17 | 0.00 | -0.02 | 2.013 | 0.076 | 4.30 | 11.4 |
| 5.7 | 3.90 | 4.35 | 4.07 | 0.02 | 0.14 | -0.02 | 0.40 | 0.51 | 0.19 | 0.25 | 0.00 | -0.01 | 2.029 | 0.090 | 5.21 | 11.6 |
| 5.8 | 3.89 | 4.17 | 4.04 | -0.12 | 0.12 | -0.15 | 0.58 | 0.50 | 0.41 | 0.26 | 0.05 | -0.06 | 2.012 | 0.123 | 7.25 | 11.5 |
| 5.9 | 3.66 | 3.98 | 4.15 | -0.23 | 0.19 | 0.05 | 0.85 | 1.07 | 0.45 | 0.17 | 0.06 | -0.24 | 1.992 | 0.198 | 11.84 | 11.5 |
| 6.0 | 3.93 | 4.25 | 4.36 | -0.08 | 0.08 | -0.07 | 0.30 | 0.30 | 0.23 | 0.06 | 0.01 | 0.09 | 2.045 | 0.067 | 4.09 | 11.8 |
| 6.1 | 4.04 | 4.31 | 4.31 | -0.03 | 0.11 | -0.12 | 0.61 | 0.33 | 0.53 | -0.10 | -0.02 | 0.04 | 2.058 | 0.119 | 7.35 | 12.1 |
| 6.2 | 4.09 | 4.58 | 4.38 | 0.05 | 0.28 | -0.35 | 0.43 | 0.29 | 0.44 | -0.05 | -0.02 | 0.06 | 2.088 | 0.093 | 5.83 | 12.5 |
| 6.3 | 4.07 | 4.66 | 4.50 | 0.01 | 0.22 | -0.28 | 0.65 | 0.65 | 0.53 | 0.04 | 0.07 | -0.18 | 2.105 | 0.146 | 9.30 | 12.8 |
| 6.4 | 4.28 | 4.77 | 4.80 | 0.10 | -0.02 | -0.20 | 0.54 | 0.63 | 0.56 | 0.15 | 0.12 | -0.03 | 2.153 | 0.134 | 8.68 | 13.5 |
| 6.5 | 4.20 | 4.93 | 4.78 | -0.11 | 0.12 | -0.47 | 0.62 | 0.63 | 0.83 | 0.01 | 0.21 | 0.08 | 2.159 | 0.161 | 10.59 | 13.7 |
| 6.6 | 4.49 | 5.23 | 4.64 | -0.05 | 0.24 | -0.40 | 0.51 | 0.59 | 0.61 | -0.13 | 0.04 | -0.02 | 2.192 | 0.130 | 8.66 | 14.0 |
| 6.7 | 4.37 | 5.41 | 5.21 | 0.08 | 0.30 | -0.65 | 0.65 | 0.74 | 0.80 | 0.01 | 0.18 | -0.14 | 2.241 | 0.162 | 11.03 | 14.8 |
| 6.8 | 4.54 | 5.85 | 5.50 | -0.01 | 0.24 | -0.47 | 0.97 | 1.25 | 1.09 | 0.29 | 0.03 | -0.39 | 2.313 | 0.239 | 16.47 | 16.1 |
| 6.9 | 4.86 | 6.23 | 5.64 | -0.23 | 0.40 | -0.98 | 0.85 | 1.09 | 0.94 | 0.10 | 0.03 | -0.30 | 2.370 | 0.203 | 14.18 | 16.6 |
| 7.0 | 4.49 | 6.66 | 5.35 | 0.06 | 0.33 | -0.61 | 1.11 | 1.69 | 1.21 | -0.30 | 0.21 | -0.29 | 2.362 | 0.283 | 20.08 | 16.8 |
| 7.1 | 4.99 | 7.02 | 5.80 | 0.71 | 0.08 | -1.43 | 0.99 | 1.78 | 1.87 | -0.22 | 0.32 | -0.62 | 2.457 | 0.314 | 22.62 | 18.0 |
| 7.2 | 4.78 | 6.10 | 5.90 | -0.19 | 0.64 | -0.82 | 1.81 | 5.77 | 3.01 | 0.52 | -0.15 | -2.48 | 2.471 | 0.714 | 52.12 | 21.0 |
| 7.3 | 4.76 | 4.28 | 6.06 | -0.03 | 0.90 | -0.08 | 1.80 | 4.43 | 3.03 | 0.18 | 0.68 | -1.61 | 2.338 | 0.660 | 48.81 | 19.5 |
| 7.4 | 4.36 | 2.83 | 1.82 | -0.17 | -0.10 | 2.08 | 1.95 | 4.28 | 6.92 | -0.31 | 1.36 | -3.14 | 2.039 | 1.074 | 80.54 | 23.5 |
| 7.5 | 4.27 | 3.63 | 3.32 | 0.36 | -0.48 | 1.33 | 1.72 | 3.30 | 2.75 | -0.32 | 0.89 | -1.29 | 2.035 | 0.636 | 48.35 | 17.7 |
| 7.6 | 4.20 | 3.82 | 3.67 | 0.48 | -0.54 | 1.45 | 2.10 | 2.90 | 3.61 | -0.19 | 1.13 | -0.86 | 2.090 | 0.687 | 52.88 | 18.5 |
| 7.7 | 4.79 | 4.03 | 3.88 | 0.30 | -0.53 | 1.46 | 2.18 | 3.13 | 3.40 | 0.45 | 0.53 | -0.67 | 2.164 | 0.670 | 52.31 | 18.6 |
| 7.8 | 4.56 | 4.11 | 2.48 | 0.29 | -0.47 | 1.49 | 2.36 | 3.94 | 2.49 | 0.80 | 0.73 | 0.22 | 2.055 | 0.713 | 56.36 | 17.6 |
| 7.9 | 4.16 | 3.40 | 3.45 | -0.28 | -0.61 | 1.13 | 2.13 | 3.75 | 3.14 | 0.26 | 0.39 | 0.01 | 2.051 | 0.734 | 58.74 | 17.5 |
| 8.0 | 4.31 | 3.01 | 3.19 | -0.32 | -0.81 | 1.45 | 2.02 | 3.70 | 2.42 | 0.19 | 0.15 | 0.57 | 1.992 | 0.681 | 55.22 | 16.1 |
| 8.1 | 4.65 | 2.98 | 3.83 | -0.48 | -0.94 | 0.90 | 2.05 | 2.93 | 2.14 | 0.00 | -0.21 | 0.33 | 2.039 | 0.582 | 47.76 | 15.0 |
| 8.2 | 4.49 | 2.83 | 3.37 | 0.27 | -0.39 | 0.40 | 2.09 | 2.74 | 2.42 | -0.02 | -0.27 | 0.20 | 1.983 | 0.609 | 50.63 | 14.7 |
| 8.3 | 4.67 | 3.18 | 3.65 | 0.01 | -0.30 | 0.64 | 2.18 | 2.88 | 2.17 | 0.12 | -0.14 | 0.30 | 2.044 | 0.589 | 49.57 | 15.1 |
| 8.4 | 4.77 | 3.42 | 3.36 | -0.10 | -0.23 | 0.44 | 2.38 | 2.74 | 2.40 | 0.25 | -0.10 | 0.32 | 2.055 | 0.609 | 51.87 | 15.4 |
| 8.5 | 4.91 | 2.94 | 3.59 | 0.04 | -0.15 | 0.43 | 3.05 | 3.33 | 2.31 | 0.02 | -0.07 | 0.31 | 2.074 | 0.698 | 60.15 | 16.6 |
| 8.6 | 4.63 | 3.12 | 3.68 | -0.11 | -0.22 | 0.33 | 3.30 | 3.06 | 2.61 | -0.03 | -0.02 | 0.42 | 2.080 | 0.718 | 62.59 | 16.8 |
| 8.7 | 4.07 | 2.99 | 3.23 | -0.17 | -0.34 | 0.41 | 3.56 | 3.29 | 2.74 | 0.20 | -0.03 | 0.35 | 2.015 | 0.794 | 70.00 | 17.1 |
| 8.8 | 4.19 | 2.41 | 3.36 | -0.05 | -0.21 | 0.23 | 4.01 | 3.52 | 2.77 | 0.02 | -0.23 | 0.38 | 2.012 | 0.853 | 76.12 | 17.9 |
| 8.9 | 3.68 | 2.49 | 3.35 | -0.10 | 0.02 | 0.30 | 3.46 | 2.83 | 2.66 | 0.23 | 0.05 | 0.47 | 1.940 | 0.769 | 69.34 | 15.9 |
| 9.0 | 3.80 | 2.88 | 3.78 | -0.16 | -0.26 | 0.19 | 3.47 | 2.70 | 2.40 | 0.01 | 0.00 | 0.41 | 1.999 | 0.714 | 65.15 | 15.8 |
| 9.1 | 3.43 | 3.09 | 3.52 | -0.04 | -0.25 | 0.12 | 3.32 | 2.78 | 2.89 | 0.14 | -0.02 | 0.23 | 1.981 | 0.757 | 69.82 | 16.2 |
| 9.2 | 3.31 | 2.53 | 3.32 | -0.08 | -0.19 | 0.03 | 3.66 | 3.28 | 3.33 | 0.09 | -0.10 | 0.64 | 1.955 | 0.876 | 81.69 | 17.7 |
| 9.3 | 3.57 | 2.54 | 3.39 | -0.02 | -0.20 | -0.06 | 3.61 | 2.92 | 3.28 | 0.13 | -0.16 | 0.15 | 1.965 | 0.832 | 78.42 | 17.1 |
| 9.4 | 3.70 | 3.08 | 4.01 | -0.02 | -0.32 | 0.18 | 3.37 | 2.81 | 3.57 | 0.11 | -0.12 | 0.02 | 2.055 | 0.791 | 75.32 | 17.4 |
| 9.5 | 3.43 | 3.21 | 3.01 | -0.12 | -0.34 | 0.32 | 3.46 | 2.72 | 3.73 | 0.17 | -0.26 | 0.15 | 1.978 | 0.835 | 80.41 | 17.3 |
| 9.6 | 3.76 | 3.30 | 3.16 | -0.09 | 0.22 | 0.23 | 3.91 | 3.02 | 3.62 | 0.09 | -0.12 | 0.26 | 2.038 | 0.864 | 84.04 | 18.2 |
| 9.7 | 3.50 | 3.12 | 2.95 | -0.05 | 0.18 | 0.29 | 4.34 | 3.55 | 3.35 | 0.14 | -0.02 | 0.46 | 2.013 | 0.930 | 91.45 | 18.9 |
| 9.8 | 2.79 | 2.88 | 2.78 | -0.11 | -0.17 | 0.22 | 4.61 | 3.66 | 3.65 | 0.04 | 0.05 | 0.32 | 1.961 | 1.013 | 100.66 | 19.9 |
| 9.9 | 2.79 | 3.07 | 2.93 | 0.09 | 0.06 | 0.35 | 4.48 | 4.13 | 3.80 | 0.32 | 0.47 | 0.62 | 2.000 | 1.034 | 103.74 | 20.4 |
| 10.0 | 2.41 | 2.36 | 2.81 | -0.26 | -0.27 | -0.12 | 4.17 | 4.71 | 3.53 | 0.14 | 0.17 | 0.17 | 1.920 | 1.077 | 109.20 | 20.8 |
| 10.1 | 2.92 | 2.63 | 2.80 | -0.03 | -0.19 | -0.01 | 3.73 | 3.92 | 3.54 | -0.03 | -0.25 | 0.29 | 1.928 | 0.968 | 99.04 | 18.9 |
| 10.2 | 2.56 | 2.26 | 2.96 | -0.05 | -0.19 | 0.02 | 3.94 | 4.14 | 3.25 | 0.19 | -0.14 | 0.25 | 1.894 | 0.997 | 103.06 | 19.2 |
| 10.3 | 2.26 | 1.70 | 2.60 | 0.00 | -0.30 | -0.11 | 4.07 | 4.08 | 3.78 | 0.08 | -0.40 | 0.06 | 1.834 | 1.084 | 113.18 | 20.4 |
| 10.4 | 1.79 | 1.23 | 2.26 | -0.18 | -0.16 | 0.05 | 3.91 | 3.87 | 3.86 | 0.26 | -0.12 | 0.10 | 1.735 | 1.118 | 117.82 | 20.7 |
| 10.5 | 2.38 | 1.46 | 2.33 | -0.25 | -0.18 | 0.08 | 3.51 | 3.54 | 3.84 | 0.22 | -0.19 | 0.10 | 1.764 | 1.029 | 109.53 | 19.1 |
| 10.6 | 2.77 | 1.48 | 2.52 | -0.28 | -0.16 | 0.20 | 3.40 | 3.33 | 3.68 | 0.18 | -0.11 | 0.20 | 1.788 | 0.970 | 104.19 | 18.2 |
| 10.7 | 3.15 | 1.90 | 2.84 | -0.44 | -0.57 | 0.27 | 3.98 | 3.30 | 4.00 | 0.02 | -0.34 | 0.25 | 1.900 | 0.990 | 107.35 | 19.2 |
| 10.8 | 2.36 | 1.98 | 2.38 | -0.13 | 0.16 | 0.31 | 5.26 | 3.51 | 4.25 | 0.15 | -0.97 | 0.32 | 1.887 | 1.150 | 125.86 | 21.5 |
| 10.9 | 2.40 | 1.24 | 2.24 | -0.61 | -0.11 | 0.20 | 4.63 | 4.09 | 4.76 | 0.28 | 0.32 | 1.00 | 1.852 | 1.213 | 133.95 | 22.9 |
| 11.0 | 1.52 | 1.48 | 2.14 | -0.09 | 0.16 | 0.00 | 4.23 | 3.16 | 4.00 | -0.34 | -0.44 | 0.22 | 1.715 | 1.107 | 123.46 | 20.1 |
| 11.1 | 1.48 | 1.56 | 2.19 | 0.06 | 0.27 | 0.03 | 4.63 | 3.47 | 5.71 | -0.25 | -0.33 | 0.69 | 1.826 | 1.261 | 141.82 | 23.3 |
| 11.2 | 0.54 | 1.60 | 0.78 | -0.05 | 0.43 | -0.13 | 5.25 | 3.54 | 5.06 | -0.17 | -0.50 | 0.61 | 1.687 | 1.368 | 155.29 | 25.5 |
| 11.3 | 0.62 | 1.46 | 0.61 | 0.02 | 0.19 | -0.30 | 3.70 | 3.43 | 3.71 | -0.27 | -0.13 | 0.40 | 1.520 | 1.188 | 136.11 | 21.8 |
| 11.4 | 1.05 | 1.15 | 0.83 | -0.09 | 0.06 | -0.41 | 3.65 | 3.44 | 3.80 | -0.13 | -0.02 | 0.26 | 1.546 | 1.174 | 135.70 | 21.4 |
| 11.5 | 1.73 | 1.63 | 1.31 | -0.31 | -0.02 | -0.27 | 3.84 | 3.32 | 3.52 | -0.14 | -0.17 | 0.23 | 1.650 | 1.080 | 125.83 | 19.5 |
| 11.6 | 0.84 | 0.99 | 0.92 | 0.13 | 0.32 | -0.56 | 4.43 | 3.91 | 4.05 | -0.42 | -0.04 | 0.28 | 1.605 | 1.287 | 151.34 | 24.0 |
| 11.7 | 1.20 | 1.40 | 1.27 | 0.13 | 0.08 | -0.34 | 3.75 | 3.60 | 4.38 | -0.15 | -0.02 | -0.28 | 1.644 | 1.188 | 140.91 | 21.7 |
| 11.8 | 0.94 | 1.19 | 0.71 | 0.16 | 0.16 | -0.06 | 3.80 | 3.48 | 4.28 | -0.04 | 0.01 | -0.03 | 1.568 | 1.229 | 147.03 | 22.6 |
| 11.9 | 0.95 | 1.34 | 0.91 | 0.08 | 0.15 | -0.07 | 3.98 | 3.69 | 3.79 | -0.01 | -0.02 | -0.04 | 1.586 | 1.204 | 145.19 | 22.1 |
| 12.0 | 0.96 | 1.37 | 0.59 | -0.10 | -0.10 | -0.19 | 4.05 | 4.33 | 4.05 | 0.24 | 0.21 | 0.06 | 1.617 | 1.281 | 155.86 | 23.9 |
| 12.1 | 0.68 | 0.31 | 0.33 | -0.23 | -0.15 | -0.13 | 3.98 | 3.79 | 3.72 | -0.05 | 0.04 | 0.06 | 1.465 | 1.307 | 160.26 | 24.8 |
| 12.2 | 0.64 | 0.21 | 0.20 | -0.27 | -0.13 | -0.07 | 3.97 | 3.53 | 3.72 | -0.15 | -0.22 | 0.21 | 1.433 | 1.305 | 161.37 | 25.0 |
| 12.3 | 0.49 | -0.03 | 0.01 | -0.13 | -0.06 | -0.20 | 4.19 | 3.24 | 3.92 | -0.14 | -0.19 | 0.08 | 1.404 | 1.347 | 167.96 | 26.2 |
| 12.4 | 0.31 | 0.18 | -0.13 | 0.01 | 0.05 | -0.15 | 3.95 | 3.27 | 3.50 | -0.21 | -0.24 | 0.15 | 1.359 | 1.314 | 165.20 | 25.4 |
| 12.5 | 0.41 | 0.32 | 0.07 | -0.01 | 0.08 | -0.08 | 3.94 | 2.96 | 3.27 | -0.02 | -0.16 | 0.10 | 1.354 | 1.252 | 158.56 | 23.8 |
| 12.6 | -0.09 | 0.31 | 0.07 | -0.05 | 0.06 | -0.18 | 4.07 | 3.17 | 3.17 | -0.07 | -0.08 | 0.13 | 1.336 | 1.299 | 165.89 | 25.1 |
| 12.7 | 0.00 | 0.36 | 0.16 | 0.07 | 0.10 | -0.08 | 3.67 | 3.17 | 3.12 | 0.00 | -0.10 | 0.15 | 1.322 | 1.255 | 161.58 | 24.0 |
| 12.8 | -0.37 | 0.19 | 0.02 | 0.08 | 0.03 | -0.13 | 3.84 | 3.26 | 3.36 | -0.01 | -0.06 | 0.17 | 1.310 | 1.331 | 172.68 | 26.2 |
| 12.9 | -0.55 | 0.02 | -0.31 | -0.05 | 0.16 | -0.14 | 3.49 | 3.09 | 3.17 | 0.04 | -0.04 | 0.18 | 1.221 | 1.331 | 174.02 | 27.1 |
| 13.0 | -0.75 | 0.08 | -0.13 | -0.05 | 0.06 | -0.21 | 3.17 | 2.85 | 3.01 | -0.07 | 0.10 | 0.14 | 1.174 | 1.283 | 169.05 | 26.3 |
| 13.1 | -0.61 | 0.00 | -0.24 | -0.03 | 0.03 | -0.24 | 3.14 | 2.89 | 3.02 | -0.11 | 0.05 | 0.18 | 1.172 | 1.288 | 170.97 | 26.5 |
| 13.2 | -0.56 | 0.01 | -0.40 | 0.07 | 0.07 | -0.32 | 2.89 | 2.71 | 2.86 | -0.10 | -0.11 | 0.12 | 1.122 | 1.256 | 168.07 | 26.2 |
| 13.3 | -0.62 | -0.03 | -0.24 | 0.13 | 0.02 | -0.22 | 2.77 | 2.66 | 2.60 | -0.07 | 0.11 | 0.00 | 1.095 | 1.223 | 164.84 | 25.7 |
| 13.4 | -0.47 | 0.03 | -0.24 | 0.06 | -0.11 | -0.22 | 2.58 | 2.56 | 2.79 | 0.00 | -0.04 | -0.01 | 1.101 | 1.200 | 163.01 | 24.9 |
| 13.5 | -0.52 | -0.18 | -0.49 | 0.05 | 0.02 | -0.19 | 2.49 | 2.59 | 2.60 | -0.07 | -0.08 | 0.02 | 1.048 | 1.222 | 167.19 | 26.4 |
| 13.6 | -0.37 | -0.08 | -0.31 | -0.01 | 0.01 | -0.23 | 2.62 | 2.54 | 2.53 | -0.04 | -0.18 | -0.03 | 1.078 | 1.190 | 164.06 | 24.9 |
| 13.7 | -0.40 | 0.05 | -0.28 | -0.03 | 0.08 | -0.23 | 2.37 | 2.46 | 2.37 | 0.01 | -0.06 | 0.03 | 1.049 | 1.144 | 158.82 | 24.0 |
| 13.8 | -0.48 | -0.08 | -0.37 | -0.03 | 0.05 | -0.16 | 2.55 | 2.44 | 2.42 | -0.04 | -0.05 | -0.08 | 1.044 | 1.183 | 165.45 | 25.2 |
| 13.9 | -0.58 | -0.17 | -0.25 | 0.00 | 0.07 | -0.19 | 2.27 | 2.43 | 2.25 | 0.05 | 0.01 | -0.10 | 1.002 | 1.157 | 162.97 | 25.3 |
| 14.0 | -0.47 | -0.33 | -0.37 | 0.04 | 0.05 | -0.05 | 2.29 | 2.45 | 2.24 | 0.03 | -0.05 | 0.01 | 0.992 | 1.172 | 166.36 | 25.8 |
| 14.1 | -0.38 | -0.36 | -0.39 | -0.11 | -0.03 | -0.09 | 2.26 | 2.42 | 2.40 | -0.02 | -0.07 | 0.03 | 1.003 | 1.177 | 168.14 | 25.7 |
| 14.2 | -0.45 | -0.24 | -0.41 | 0.03 | 0.00 | -0.14 | 2.30 | 2.10 | 2.05 | -0.03 | -0.11 | -0.04 | 0.953 | 1.130 | 162.58 | 25.2 |
| 14.3 | -0.47 | -0.14 | -0.35 | -0.03 | 0.00 | -0.15 | 2.11 | 2.11 | 2.07 | 0.05 | -0.14 | -0.08 | 0.949 | 1.105 | 160.18 | 24.5 |
| 14.5 | -0.52 | -0.36 | -0.35 | 0.00 | 0.08 | -0.14 | 2.08 | 2.12 | 1.99 | -0.08 | -0.13 | 0.03 | 0.920 | 1.121 | 164.73 | 25.5 |
| 15.0 | -0.48 | -0.29 | -0.33 | 0.05 | 0.14 | -0.15 | 1.78 | 2.01 | 1.84 | -0.03 | -0.04 | -0.05 | 0.880 | 1.067 | 162.23 | 24.8 |
| 15.5 | -0.42 | -0.30 | -0.33 | 0.03 | 0.06 | -0.06 | 1.50 | 1.73 | 1.69 | -0.05 | 0.02 | -0.06 | 0.814 | 1.006 | 158.09 | 24.5 |
| 16.0 | -0.40 | -0.30 | -0.39 | 0.02 | 0.08 | -0.03 | 1.45 | 1.52 | 1.46 | -0.04 | 0.03 | -0.03 | 0.761 | 0.972 | 157.58 | 24.8 |
| 16.5 | -0.35 | -0.33 | -0.25 | 0.02 | 0.07 | 0.00 | 1.25 | 1.32 | 1.30 | -0.02 | 0.09 | -0.08 | 0.713 | 0.905 | 151.41 | 24.2 |
| 17.0 | -0.32 | -0.30 | -0.29 | -0.01 | 0.02 | 0.04 | 1.16 | 1.16 | 1.18 | -0.02 | 0.10 | -0.03 | 0.672 | 0.868 | 149.64 | 24.3 |
| 17.5 | -0.29 | -0.23 | -0.26 | -0.01 | -0.02 | -0.06 | 0.92 | 1.07 | 0.96 | 0.03 | 0.05 | -0.04 | 0.615 | 0.800 | 141.85 | 24.4 |
| 18.0 | -0.17 | -0.16 | -0.18 | -0.03 | 0.01 | -0.03 | 0.90 | 0.97 | 1.00 | 0.01 | 0.00 | -0.05 | 0.633 | 0.756 | 137.99 | 21.9 |
| 18.5 | -0.14 | -0.13 | -0.13 | 0.01 | -0.03 | -0.04 | 0.78 | 0.89 | 0.81 | 0.00 | 0.03 | -0.01 | 0.594 | 0.697 | 130.77 | 21.5 |
| 19.0 | -0.05 | -0.09 | -0.07 | 0.01 | -0.02 | 0.01 | 0.69 | 0.76 | 0.73 | 0.00 | 0.01 | -0.07 | 0.574 | 0.632 | 121.75 | 20.2 |
| 19.5 | -0.02 | -0.08 | -0.02 | -0.01 | -0.01 | 0.01 | 0.67 | 0.67 | 0.68 | 0.00 | 0.01 | -0.03 | 0.563 | 0.597 | 118.09 | 19.6 |
| 20.0 | 0.01 | -0.01 | -0.02 | -0.01 | 0.02 | 0.02 | 0.61 | 0.57 | 0.61 | 0.00 | 0.00 | -0.01 | 0.544 | 0.548 | 111.17 | 18.9 |
| 20.5 | 0.00 | 0.00 | 0.02 | 0.01 | 0.00 | 0.01 | 0.56 | 0.55 | 0.54 | -0.01 | 0.00 | 0.00 | 0.528 | 0.519 | 107.94 | 18.9 |
| 21.0 | 0.07 | 0.09 | 0.07 | -0.01 | -0.01 | -0.01 | 0.51 | 0.50 | 0.52 | 0.00 | 0.01 | 0.00 | 0.543 | 0.469 | 99.83 | 16.5 |
| 21.5 | 0.09 | 0.09 | 0.10 | 0.00 | 0.00 | 0.00 | 0.45 | 0.45 | 0.46 | -0.01 | 0.00 | -0.01 | 0.528 | 0.430 | 93.63 | 16.2 |
| 22.0 | 0.12 | 0.13 | 0.14 | 0.00 | -0.01 | 0.00 | 0.40 | 0.43 | 0.41 | 0.00 | -0.01 | 0.00 | 0.532 | 0.388 | 86.44 | 14.8 |
| 22.5 | 0.17 | 0.16 | 0.16 | 0.00 | 0.01 | 0.01 | 0.39 | 0.37 | 0.39 | -0.01 | 0.00 | -0.02 | 0.537 | 0.356 | 81.14 | 13.7 |
| 23.0 | 0.18 | 0.20 | 0.17 | 0.01 | 0.00 | 0.00 | 0.34 | 0.33 | 0.34 | -0.01 | 0.01 | -0.01 | 0.534 | 0.317 | 73.96 | 12.9 |
| 23.5 | 0.21 | 0.22 | 0.20 | -0.01 | 0.00 | 0.00 | 0.31 | 0.31 | 0.31 | 0.00 | 0.01 | 0.00 | 0.540 | 0.286 | 68.14 | 11.9 |
| 24.0 | 0.24 | 0.24 | 0.24 | 0.00 | 0.00 | 0.00 | 0.27 | 0.29 | 0.27 | 0.00 | 0.00 | -0.01 | 0.552 | 0.249 | 60.57 | 10.7 |
| 24.5 | 0.27 | 0.28 | 0.27 | 0.01 | 0.00 | 0.00 | 0.23 | 0.25 | 0.23 | 0.00 | 0.00 | 0.00 | 0.564 | 0.209 | 51.84 | 9.4 |

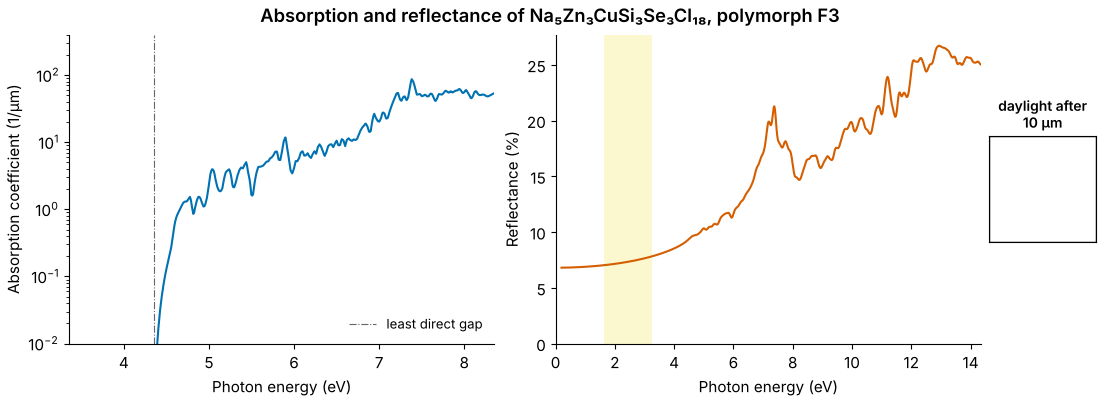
The absorption coefficient of the mean permittivity (left), and the reflectance face on as a mean over polarisations, smoothed by 0.05 eV (middle), moved up by 1.27 eV to HSE06's gap. Yellow marks the visible range. The square is the colour of daylight after 10 µm of the crystal, with no loss to reflection.

Daylight that has passed 10 µm of the crystal has the CIELAB coordinates L* 100, a* 0, b* 0, which is colourless. With no shift it has L* 100, a* 0, b* 0, which is colourless. Daylight and the eye are the CIE's standards, D65 and the observer of 1931. Excitons, which are left out, absorb below the gap, and so could colour it.

These are the most prominent peaks of the mean ε₂ between bands below 14 eV, after smoothing by 0.1 eV. The shares are those of the transitions within 0.25 eV of each, by the shells on which they start and end.

| Energy (eV) | ε₂ | Largest shares |
| --- | --- | --- |
| 7.36 | 3.33 | Se p → Cl p 9%, Se p → Si p 9% and Cl p → Cl p 8% |
| 11.14 | 4.25 | Cl p → Cl p 15% and Cl p → Zn p 8% |

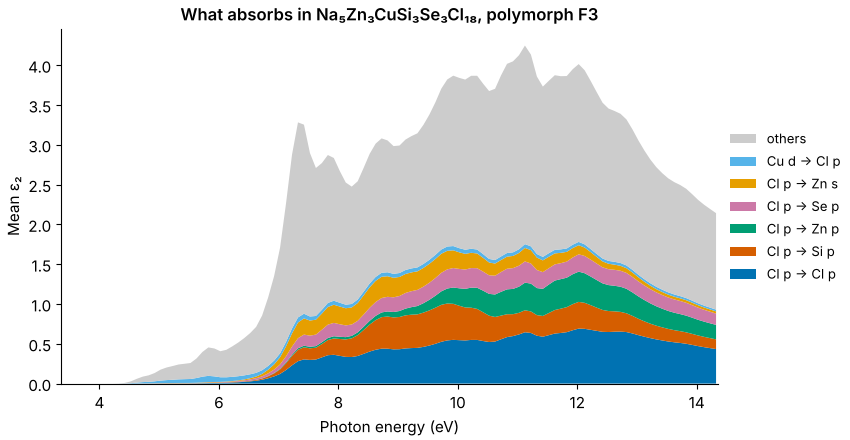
The mean ε₂, moved up by 1.27 eV to HSE06's gap, smoothed by 0.1 eV and split by the shells on which its transitions start and end. The shares are those at the coarser mesh's points, by the states' weights in the atoms' spheres.

#### Energy loss and films

A fast electron loses energy in proportion to −Im(1/ε), which peaks at a plasmon, where ε₁ passes through zero. A peak at which ε₁ stays far from zero comes from transitions between bands, and the main plasmon can lie above the range shown. Local fields, which are left out, move such peaks, and transitions above 30 eV count here only by their static part. The curve is highest near the end of its range, and isn't reliable there, since local fields can damp such a rise strongly and the calculated bands are running out.

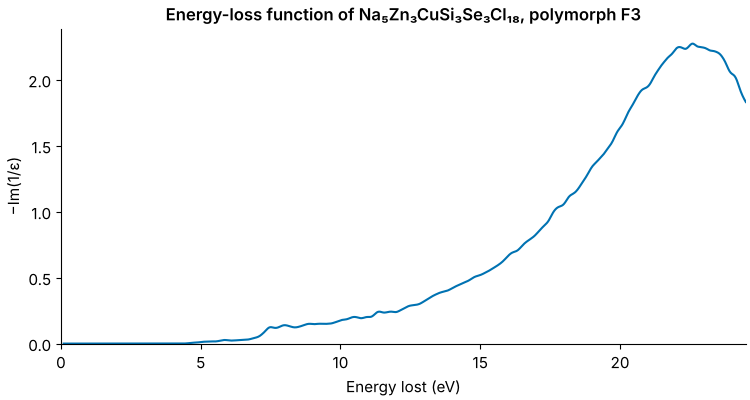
The loss function of the mean permittivity, as fast electrons would see it at small angles, moved up by 1.27 eV to HSE06's gap, smoothed by 0.1 eV.

| Peak (eV) | −Im(1/ε) | ε₁ there | ε₂ there |
| --- | --- | --- | --- |
| 22.60 | 2.27 | 0.16 | 0.36 |

A free-standing film of thickness d passes the share |(1 − r²) e^(iδ) / (1 − r² e^(2iδ))|² of the light, with r = (√ε − 1)/(√ε + 1) and δ = 2π √ε d/λ. The table gives it in %, for the mean permittivity.

| Wavelength (nm) | 50 nm | 200 nm | 1000 nm |
| --- | --- | --- | --- |
| 193 | 52.8 | 11.3 | 0.0 |
| 248 | 75.2 | 53.6 | 8.3 |
| 355 | 72.5 | 99.9 | 97.6 |
| 405 | 74.3 | 84.3 | 82.8 |
| 486 | 78.0 | 75.1 | 90.5 |
| 589 | 82.5 | 91.5 | 95.9 |
| 656 | 84.9 | 99.1 | 84.7 |
| 1064 | 93.0 | 79.5 | 88.4 |
| 1550 | 96.5 | 76.6 | 89.7 |
| 2500 | 98.6 | 84.8 | 79.3 |

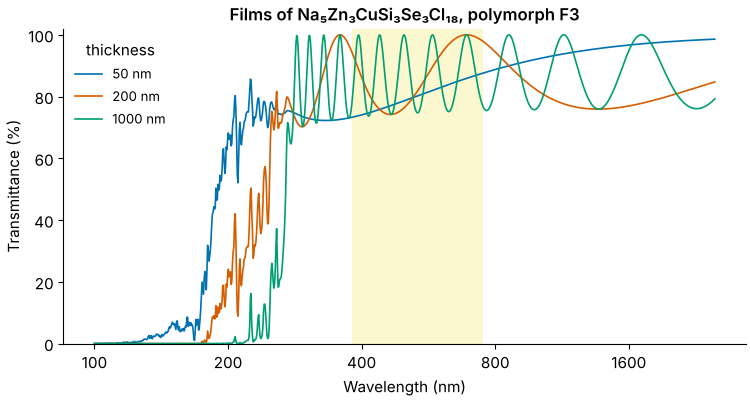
The transmittance of free-standing films of fine grains, with their interference fringes, moved up by 1.27 eV to HSE06's gap. Yellow marks the visible range.

#### Refractive index

Under the gap the principal indices are the roots of the tensor's eigenvalues, and the birefringence is the greatest less the least. The lattice's part, which lowers the index in the infrared, is left out.

| Wavelength (nm) | Least | Middle | Greatest | Mean | Birefringence |
| --- | --- | --- | --- | --- | --- |
| 355 | 1.768 | 1.788 | 1.812 | 1.790 | 0.044 |
| 405 | 1.748 | 1.766 | 1.787 | 1.767 | 0.040 |
| 486 | 1.729 | 1.745 | 1.765 | 1.746 | 0.036 |
| 589 | 1.716 | 1.731 | 1.750 | 1.732 | 0.034 |
| 656 | 1.711 | 1.726 | 1.744 | 1.727 | 0.033 |
| 1064 | 1.698 | 1.713 | 1.730 | 1.713 | 0.031 |
| 1550 | 1.694 | 1.708 | 1.725 | 1.709 | 0.031 |
| 2500 | 1.692 | 1.706 | 1.723 | 1.707 | 0.030 |
| 5000 | 1.691 | 1.705 | 1.721 | 1.706 | 0.030 |

The Abbe number is (n₅₈₉ − 1)/(n₄₈₆ − n₆₅₆) = 0.7325/0.01930 = 38. Infrared phonons and excitons, which are missing, would both lower it.

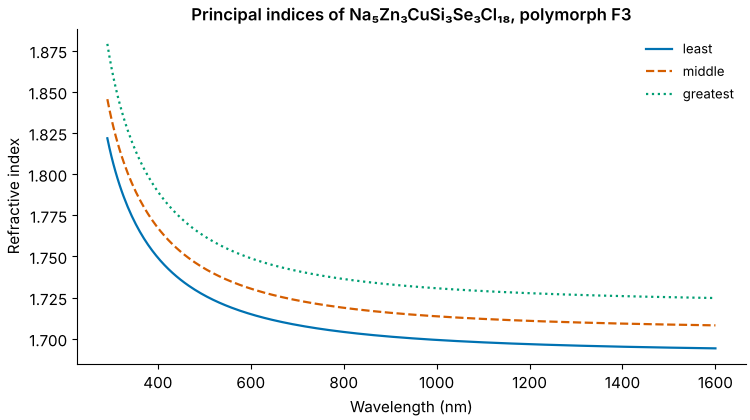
The three principal refractive indices where the crystal doesn't absorb by direct transitions, moved up by 1.27 eV to HSE06's gap. The lattice's part is left out.

Up to 3.27 eV the mean permittivity fits Sellmeier's form n² = 1.6577 + 1.2514 λ²/(λ² − 0.02388), with λ in µm, and misses by 7.0e-05 as a root mean square. From it come the group index, n − λ dn/dλ, and the dispersion of the group velocity, λ³/(2πc²) d²n/dλ². The lattice's part, which turns the dispersion negative in the infrared, is left out.

| Wavelength (nm) | Index | Group index | Dispersion (fs²/mm) |
| --- | --- | --- | --- |
| 405 | 1.767 | 1.908 | 365 |
| 486 | 1.746 | 1.836 | 262 |
| 589 | 1.733 | 1.790 | 195 |
| 656 | 1.727 | 1.772 | 168 |
| 1064 | 1.714 | 1.730 | 93 |
| 1550 | 1.709 | 1.717 | 62 |
| 2500 | 1.707 | 1.710 | 38 |

#### Excitons

The band structure's run gave the edges' curvatures along x, y and z, as inverse masses in units of the free electron's: 0.010, 0.000, 0.031 for holes and 2.100, 1.963, 1.995 for electrons. Their means are 0.014 and 2.019, so the reduced mass is μ = 1/(0.014 + 2.019) = 0.492. With the electronic permittivity ε = 2.91, the hydrogen model binds an exciton by 13.606 eV × μ/ε² = 791 meV, at a radius of 0.529 Å × ε/μ = 3.1 Å. That radius is under 8 Å, the least at which the model is trusted here, so the number only says that the exciton is tightly bound.

#### Error bars

Each value was found again from the coarser mesh's spectrum, and with the gap raised by its own error bar. Its error bar is the root of the sum of the two changes' squares. That covers the sampling of the Brillouin zone alone. The last column has each value with r²SCAN+rVV10's own gap, and so shows how much it hangs on the functional. Neither covers excitons, local fields or the lattice's motion.

|  | Finer mesh | Coarser mesh | Gap raised by its error bar | ± | With no shift |
| --- | --- | --- | --- | --- | --- |
| Mean electronic permittivity after the shift | 2.909 | 2.907 | 2.905 | 0.005 | 3.182 |
| Least principal permittivity | 2.859 | 2.857 | 2.855 | 0.005 | 3.117 |
| Greatest principal permittivity | 2.962 | 2.960 | 2.957 | 0.005 | 3.250 |
| Mean index at 589 nm | 1.7325 | 1.7317 | 1.7310 | 0.0016 | 1.8275 |
| Birefringence at 589 nm without local fields | 0.0341 | 0.0341 | 0.0340 | 0.0002 | 0.0454 |
| Abbe number | 37.9 | 38.0 | 38.2 | 0.2 | 24.5 |
| Energy at which absorption first reaches 1 per µm (eV) | 4.660 | 4.682 | 4.682 | 0.031 | 3.484 |
| Absorption 0.5 eV above the least direct gap (1/µm) | 1.32 | 0.99 | 1.32 | 0.33 | 0.96 |
| Absorption 1 eV above the least direct gap (1/µm) | 3.76 | 3.73 | 3.78 | 0.03 | 2.82 |
| Reflectance at 589 nm (%) | 7.19 | 7.18 | 7.17 | 0.02 | 8.57 |

The error bar of HSE06's gaps is the 0.0231 eV between its two meshes, and covers the mesh alone.

#### Limits

The shift rests on HSE06. Another hybrid can give another gap, which the error bars don't cover.

The exciton's radius is too small for the hydrogen model, so its binding is only a rough size.

Local fields differ between the axes, so they can change the birefringence by far more than its error bar here. A self-consistent response to a field includes them, and this spectrum doesn't.



Further known sources of error: the limited number of empty bands.

## Carrier masses of Na5Zn3CuSi3Se3Cl18 (F3)

The bands are VASP's, in r²SCAN, with a Hubbard U where the polymorph has one.

The values are those of state F3-1, which stands for the polymorph.

### The bands

The cell, in Å, is the one relaxed in r²SCAN+rVV10, with 33 atoms. Tensors below are in its Cartesian frame, directions in square brackets are the nearest short multiples of its vectors, within 8°, and k-points are fractions of its reciprocal vectors.

```
    6.4927    -0.0084    -0.0094
   -1.5197    11.5203    -0.0226
   -1.5256    -0.8920    11.5295
```

The density was found in r²SCAN without spin–orbit coupling, in VASP, with plane waves to 500 eV on a 4×3×3 mesh. rVV10, which serves the forces, is left out.

VASP printed these iterations, with the energy, its change and the residuals:

```
       N       E                     dE             d eps       ncg     rms          rms(c)
DAV:   1    -0.279922761705E+03   -0.27992E+03   -0.55805E+00  8152   0.125E+01    0.448E+00
DAV:   2    -0.279843417306E+03    0.79344E-01   -0.76554E-01  9896   0.116E+01    0.313E+00
DAV:   3    -0.279842523151E+03    0.89415E-03   -0.10627E-01 10072   0.309E+00    0.166E+00
DAV:   4    -0.279841080692E+03    0.14425E-02   -0.42387E-02 10360   0.166E+00    0.250E-01
DAV:   5    -0.279840452985E+03    0.62771E-03   -0.11671E-02 10032   0.869E-01    0.163E-01
DAV:   6    -0.279840161350E+03    0.29163E-03   -0.97725E-04  9360   0.213E-01    0.107E-01
DAV:   7    -0.279839860972E+03    0.30038E-03   -0.36001E-04  7224   0.100E-01    0.343E-02
DAV:   8    -0.279839790987E+03    0.69985E-04   -0.14136E-04  5688   0.676E-02    0.203E-02
DAV:   9    -0.279839746959E+03    0.44028E-04   -0.42670E-05  4704   0.121E-01    0.100E-02
DAV:  10    -0.279839739209E+03    0.77503E-05   -0.73162E-05  4112   0.795E-02    0.653E-03
DAV:  11    -0.279839749301E+03   -0.10092E-04   -0.57834E-05  3824   0.817E-02    0.629E-03
DAV:  12    -0.279839755305E+03   -0.60034E-05   -0.42109E-05  3792   0.752E-02
   1 F= -.27983976E+03 E0= -.27983976E+03  d E =-.399411E-15
```

Transport needs the bands' slopes within a few kT of each edge, which a uniform mesh smooths over where a valley is narrow. So the levels were found on a 6×4×4 mesh, and its spacing was then halved, up to three times, wherever a band bends sharply near an edge. That gave 96 distinct k-points, 52 of them on the uniform mesh. 5 valence and 7 conduction bands come within 1.2 eV of the edges, and BoltzTraP2 fitted each by a Fourier series that reaches 85 Å in real space. The density, the levels and the fit took 3400 s on 16 CPUs (AMD EPYC).

These are the levels in eV that VASP returned at those k-points, beginning with the nearest to either edge. V1 is the highest valence level and C1 the lowest conduction level.

| k | V3 | V2 | V1 | C1 | C2 | C3 |
| --- | --- | --- | --- | --- | --- | --- |
| (0, 0, 0) | 0.9117 | 1.3280 | 1.4802 | 4.6086 | 5.0045 | 5.2768 |
| (0, 0.25, −0.125) | 0.9134 | 1.3283 | 1.4804 | 4.7374 | 5.0266 | 5.2451 |
| (0, 0.375, −0.125) | 0.9145 | 1.3287 | 1.4803 | 4.8328 | 5.0456 | 5.2401 |
| (0.083, 0.25, −0.125) | 0.9126 | 1.3202 | 1.4803 | 4.7831 | 5.0423 | 5.2451 |
| (0, 0.125, 0) | 0.9122 | 1.3281 | 1.4801 | 4.6418 | 5.0070 | 5.2713 |
| (0, 0.125, −0.125) | 0.9123 | 1.3279 | 1.4801 | 4.6627 | 5.0154 | 5.2604 |
| (0.083, 0.125, −0.125) | 0.9114 | 1.3197 | 1.4801 | 4.7064 | 5.0297 | 5.2528 |
| (0, 0.25, 0) | 0.9132 | 1.3286 | 1.4800 | 4.7308 | 5.0142 | 5.2589 |
| (0.083, 0.375, −0.125) | 0.9135 | 1.3207 | 1.4800 | 4.8670 | 5.0649 | 5.2488 |
| (0, 0.25, −0.25) | 0.9138 | 1.3277 | 1.4799 | 4.7881 | 5.0543 | 5.2316 |
| (0, 0.5, 0) | 0.9147 | 1.3292 | 1.4799 | 4.8904 | 5.0409 | 5.2466 |
| (0, 0.375, 0) | 0.9143 | 1.3290 | 1.4799 | 4.8387 | 5.0272 | 5.2489 |
| (0, 0.5, 0.125) | 0.9149 | 1.3290 | 1.4798 | 4.8926 | 5.0593 | 5.2430 |
| (0.083, 0.125, 0) | 0.9113 | 1.3203 | 1.4798 | 4.7029 | 5.0178 | 5.2676 |
| (0.083, 0.25, 0) | 0.9125 | 1.3209 | 1.4798 | 4.7920 | 5.0269 | 5.2547 |
| (0.083, 0, 0) | 0.9105 | 1.3200 | 1.4797 | 4.6599 | 5.0157 | 5.2719 |
| (0.083, 0.375, 0) | 0.9133 | 1.3213 | 1.4797 | 4.8803 | 5.0491 | 5.2457 |
| (0, 0, 0.125) | 0.9118 | 1.3278 | 1.4796 | 4.6419 | 5.0107 | 5.2751 |
| (0.083, −0.125, 0) | 0.9106 | 1.3201 | 1.4796 | 4.6782 | 5.0197 | 5.2651 |
| (0, 0.5, 0.25) | 0.9153 | 1.3284 | 1.4795 | 4.8986 | 5.0981 | 5.2456 |
| (0.083, 0, −0.125) | 0.9106 | 1.3195 | 1.4795 | 4.6753 | 5.0254 | 5.2631 |
| (0.083, 0.5, 0) | 0.9134 | 1.3215 | 1.4795 | 4.9024 | 5.0658 | 5.2548 |
| (0.083, −0.375, 0) | 0.9127 | 1.3212 | 1.4794 | 4.8456 | 5.0478 | 5.2495 |
| (0.083, −0.25, 0) | 0.9115 | 1.3206 | 1.4794 | 4.7509 | 5.0301 | 5.2534 |
| (0.083, 0.5, −0.125) | 0.9135 | 1.3209 | 1.4793 | 4.9060 | 5.0759 | 5.2630 |
| (0.083, −0.125, 0.125) | 0.9108 | 1.3202 | 1.4793 | 4.7134 | 5.0247 | 5.2612 |
| (0, 0.375, 0.125) | 0.9144 | 1.3289 | 1.4792 | 4.8718 | 5.0329 | 5.2453 |
| (0, 0.5, 0.5) | 0.9159 | 1.3275 | 1.4791 | 4.9073 | 5.1276 | 5.3009 |
| (0, 0.125, −0.25) | 0.9125 | 1.3274 | 1.4791 | 4.7383 | 5.0375 | 5.2476 |
| (0, 0.125, 0.125) | 0.9122 | 1.3280 | 1.4790 | 4.6840 | 5.0107 | 5.2780 |
| (0.083, 0, 0.125) | 0.9107 | 1.3202 | 1.4789 | 4.7065 | 5.0180 | 5.2794 |
| (0, 0.25, 0.125) | 0.9133 | 1.3285 | 1.4788 | 4.7761 | 5.0153 | 5.2639 |
| (0.083, −0.125, −0.125) | 0.9106 | 1.3196 | 1.4788 | 4.7031 | 5.0274 | 5.2677 |
| (0.083, −0.375, −0.125) | 0.9127 | 1.3207 | 1.4787 | 4.8707 | 5.0519 | 5.2619 |
| (0.083, −0.25, −0.125) | 0.9115 | 1.3202 | 1.4784 | 4.7809 | 5.0350 | 5.2646 |
| (0.083, 0, −0.25) | 0.9108 | 1.3189 | 1.4783 | 4.7450 | 5.0507 | 5.2520 |
| (0.167, 0.25, 0) | 0.9097 | 1.3004 | 1.4782 | 4.8955 | 5.0723 | 5.2579 |
| (0.167, 0.25, −0.25) | 0.9102 | 1.2991 | 1.4782 | 4.8766 | 5.1216 | 5.2571 |
| (0, 0, 0.25) | 0.9120 | 1.3273 | 1.4781 | 4.7326 | 5.0287 | 5.2670 |
| (0.083, −0.125, 0.25) | 0.9111 | 1.3199 | 1.4781 | 4.7976 | 5.0412 | 5.2566 |
| (0.167, 0, 0) | 0.9076 | 1.2992 | 1.4779 | 4.7912 | 5.0510 | 5.2672 |
| (0, 0.25, 0.25) | 0.9136 | 1.3280 | 1.4777 | 4.8568 | 5.0323 | 5.2479 |
| (0, 0.125, −0.375) | 0.9127 | 1.3269 | 1.4777 | 4.8389 | 5.0749 | 5.2266 |
| (0, 0.25, 0.5) | 0.9141 | 1.3271 | 1.4776 | 4.9082 | 5.1232 | 5.2238 |
| (0.167, 0.5, 0) | 0.9099 | 1.3011 | 1.4775 | 4.9311 | 5.1180 | 5.2847 |
| (0, 0.125, 0.25) | 0.9124 | 1.3276 | 1.4775 | 4.7786 | 5.0251 | 5.2697 |
| (0.083, 0, 0.25) | 0.9109 | 1.3200 | 1.4774 | 4.8033 | 5.0292 | 5.2798 |
| (0.083, −0.125, −0.25) | 0.9108 | 1.3191 | 1.4774 | 4.7792 | 5.0500 | 5.2642 |
| (0.167, −0.25, 0) | 0.9078 | 1.3000 | 1.4772 | 4.8372 | 5.0770 | 5.2459 |
| (0.167, 0.5, 0.25) | 0.9108 | 1.3012 | 1.4771 | 4.9359 | 5.1290 | 5.3134 |
| (0.167, 0.5, −0.25) | 0.9104 | 1.2996 | 1.4769 | 4.9378 | 5.1403 | 5.3228 |
| (0.167, 0, −0.25) | 0.9078 | 1.2981 | 1.4768 | 4.8216 | 5.1017 | 5.2444 |
| (0.083, 0, −0.375) | 0.9110 | 1.3187 | 1.4768 | 4.8409 | 5.0952 | 5.2304 |
| (0.083, −0.125, 0.375) | 0.9113 | 1.3193 | 1.4768 | 4.8929 | 5.0737 | 5.2417 |
| (0, 0, 0.375) | 0.9122 | 1.3269 | 1.4767 | 4.8477 | 5.0601 | 5.2313 |
| (0, 0.125, 0.5) | 0.9128 | 1.3268 | 1.4766 | 4.9082 | 5.1117 | 5.1828 |
| (0.167, 0.5, 0.5) | 0.9112 | 1.2997 | 1.4765 | 4.9393 | 5.1475 | 5.3655 |
| (0.167, −0.25, 0.25) | 0.9085 | 1.2999 | 1.4765 | 4.9139 | 5.1043 | 5.2453 |
| (0, 0.125, 0.375) | 0.9126 | 1.3271 | 1.4765 | 4.8835 | 5.0570 | 5.2258 |
| (0.167, 0.25, 0.25) | 0.9103 | 1.3010 | 1.4764 | 4.9502 | 5.1008 | 5.2577 |
| (0.167, 0.25, 0.5) | 0.9107 | 1.2996 | 1.4764 | 4.9154 | 5.1486 | 5.3217 |
| (0.083, 0, 0.375) | 0.9111 | 1.3195 | 1.4763 | 4.9042 | 5.0584 | 5.2471 |
| (0.083, −0.125, −0.375) | 0.9111 | 1.3188 | 1.4763 | 4.8735 | 5.0913 | 5.2383 |
| (0, 0, 0.5) | 0.9122 | 1.3267 | 1.4762 | 4.9081 | 5.1039 | 5.1686 |
| (0.083, −0.125, 0.5) | 0.9113 | 1.3189 | 1.4761 | 4.9266 | 5.1263 | 5.2007 |
| (0.083, 0, 0.5) | 0.9111 | 1.3189 | 1.4760 | 4.9136 | 5.1285 | 5.1956 |
| (0.167, 0, 0.25) | 0.9080 | 1.2998 | 1.4757 | 4.9211 | 5.0589 | 5.2850 |
| (0.167, −0.25, −0.25) | 0.9080 | 1.2987 | 1.4755 | 4.8862 | 5.1172 | 5.2696 |
| (0.167, −0.25, 0.5) | 0.9088 | 1.2987 | 1.4748 | 4.9575 | 5.1689 | 5.2809 |
| (0.167, 0, 0.5) | 0.9083 | 1.2987 | 1.4747 | 4.9289 | 5.1730 | 5.2564 |
| (0.333, 0, 0) | 0.9010 | 1.2492 | 1.4670 | 4.9855 | 5.1926 | 5.2981 |
| (0.333, 0.25, 0) | 0.9023 | 1.2504 | 1.4669 | 4.9846 | 5.1795 | 5.3378 |
| (0.333, 0.25, −0.25) | 0.9028 | 1.2494 | 1.4664 | 4.9704 | 5.1903 | 5.3656 |
| (0.333, 0, −0.25) | 0.9014 | 1.2486 | 1.4658 | 4.9510 | 5.2119 | 5.3420 |
| (0.333, −0.25, 0) | 0.8992 | 1.2497 | 1.4656 | 4.9692 | 5.2278 | 5.2972 |
| (0.333, 0, 0.25) | 0.9017 | 1.2496 | 1.4654 | 4.9907 | 5.1934 | 5.3043 |
| (0.333, 0.5, 0) | 0.9005 | 1.2509 | 1.4654 | 4.9702 | 5.1996 | 5.3591 |
| (0.333, 0.25, 0.25) | 0.9032 | 1.2508 | 1.4653 | 4.9686 | 5.1734 | 5.3547 |
| (0.333, 0.5, 0.25) | 0.9016 | 1.2508 | 1.4650 | 4.9727 | 5.1892 | 5.3509 |
| (0.333, −0.25, 0.25) | 0.9001 | 1.2496 | 1.4650 | 4.9934 | 5.2313 | 5.2742 |
| (0.333, 0.5, −0.25) | 0.9011 | 1.2498 | 1.4649 | 4.9758 | 5.2202 | 5.3428 |
| (0.333, 0.25, 0.5) | 0.9037 | 1.2498 | 1.4648 | 4.9553 | 5.1834 | 5.3761 |
| (0.333, 0.5, 0.5) | 0.9021 | 1.2497 | 1.4645 | 4.9774 | 5.2096 | 5.3372 |
| (0.333, −0.25, −0.25) | 0.8997 | 1.2489 | 1.4644 | 4.9562 | 5.2506 | 5.3210 |
| (0.333, 0, 0.5) | 0.9021 | 1.2490 | 1.4642 | 4.9562 | 5.2059 | 5.3557 |
| (0.333, −0.25, 0.5) | 0.9006 | 1.2488 | 1.4638 | 4.9778 | 5.2538 | 5.2966 |
| (0.5, 0, 0) | 0.8983 | 1.2272 | 1.4585 | 4.9917 | 5.2219 | 5.3278 |
| (0.5, 0.25, 0) | 0.8967 | 1.2277 | 1.4573 | 4.9811 | 5.2409 | 5.3205 |
| (0.5, 0, 0.25) | 0.8990 | 1.2271 | 1.4569 | 4.9781 | 5.2144 | 5.3448 |
| (0.5, 0.25, −0.25) | 0.8975 | 1.2273 | 1.4567 | 4.9855 | 5.2338 | 5.3242 |
| (0.5, 0.5, 0) | 0.8952 | 1.2282 | 1.4562 | 4.9710 | 5.2661 | 5.3093 |
| (0.5, 0.25, 0.25) | 0.8976 | 1.2275 | 1.4559 | 4.9695 | 5.2337 | 5.3352 |
| (0.5, 0.5, 0.25) | 0.8961 | 1.2277 | 1.4557 | 4.9761 | 5.2654 | 5.3057 |
| (0.5, 0, 0.5) | 0.8998 | 1.2271 | 1.4553 | 4.9653 | 5.2073 | 5.3582 |
| (0.5, 0.25, 0.5) | 0.8984 | 1.2271 | 1.4553 | 4.9734 | 5.2285 | 5.3368 |
| (0.5, 0.5, 0.5) | 0.8971 | 1.2271 | 1.4553 | 4.9812 | 5.2628 | 5.3058 |

BoltzTraP2 returned 1.4805 eV for the valence band's top and 4.6086 eV for the conduction band's bottom. Their difference is a gap of 3.128 eV, against 3.081 eV in the run that relaxed the cell, which had rVV10 and other settings. A semilocal gap is too narrow, and a hybrid functional widens it by mixing in exact exchange. In separate runs in our DFT code, the dielectric-dependent hybrid of r²SCAN made this state's gap 3.057 eV wider than r²SCAN did, so for transport the two sides were moved that much further apart. That matters only for carriers that heat excites across it, and leaves the masses as they are.

A series can swing between its points, so 28 further k-points beside the edges were calculated and kept out of the fit:

| k | V1 calculated | V1 fitted | C1 calculated | C1 fitted |
| --- | --- | --- | --- | --- |
| (0.005, −0.018, −0.011) | 1.4802 | 1.4802 | 4.6097 | 4.6097 |
| (−0.026, −0.013, 0.028) | 1.4802 | 1.4802 | 4.6150 | 4.6149 |
| (−0.016, 0.048, −0.071) | 1.4800 | 1.4801 | 4.6247 | 4.6245 |
| (−0.068, 0.088, 0.057) | 1.4796 | 1.4796 | 4.6559 | 4.6556 |
| (0.005, −0.018, 0.239) | 1.4784 | 1.4783 | 4.7226 | 4.7225 |
| (−0.026, −0.013, 0.278) | 1.4780 | 1.4780 | 4.7504 | 4.7507 |
| (−0.016, 0.048, 0.179) | 1.4788 | 1.4788 | 4.6823 | 4.6821 |
| (−0.068, 0.088, 0.307) | 1.4770 | 1.4770 | 4.8044 | 4.8049 |
| (0.005, 0.232, −0.011) | 1.4801 | 1.4801 | 4.7157 | 4.7156 |
| (−0.026, 0.237, 0.028) | 1.4797 | 1.4797 | 4.7220 | 4.7218 |
| (−0.016, 0.298, −0.071) | 1.4803 | 1.4803 | 4.7664 | 4.7667 |
| (−0.068, 0.338, 0.057) | 1.4792 | 1.4792 | 4.8220 | 4.8230 |
| (0.005, 0.232, −0.261) | 1.4797 | 1.4798 | 4.7849 | 4.7849 |
| (−0.026, 0.237, −0.222) | 1.4798 | 1.4798 | 4.7723 | 4.7724 |
| (−0.016, 0.298, −0.321) | 1.4794 | 1.4794 | 4.8470 | 4.8449 |
| (−0.068, 0.338, −0.193) | 1.4797 | 1.4798 | 4.8361 | 4.8337 |
| (0.005, 0.482, −0.011) | 1.4799 | 1.4799 | 4.8892 | 4.8892 |
| (−0.026, 0.487, 0.028) | 1.4799 | 1.4798 | 4.8912 | 4.8911 |
| (−0.016, −0.452, −0.071) | 1.4798 | 1.4797 | 4.8917 | 4.8913 |
| (−0.068, −0.412, 0.057) | 1.4799 | 1.4799 | 4.8815 | 4.8817 |
| (0.005, 0.482, 0.239) | 1.4794 | 1.4794 | 4.9019 | 4.9020 |
| (−0.026, 0.487, 0.278) | 1.4793 | 1.4793 | 4.9041 | 4.9047 |
| (−0.016, −0.452, 0.179) | 1.4799 | 1.4799 | 4.8809 | 4.8807 |
| (−0.068, −0.412, 0.307) | 1.4795 | 1.4796 | 4.8864 | 4.8861 |
| (0.171, −0.018, −0.011) | 1.4777 | 1.4777 | 4.7951 | 4.7946 |
| (0.14, −0.013, 0.028) | 1.4785 | 1.4786 | 4.7499 | 4.7515 |
| (0.15, 0.048, −0.071) | 1.4787 | 1.4787 | 4.7644 | 4.7646 |
| (0.099, 0.088, 0.057) | 1.4792 | 1.4792 | 4.7219 | 4.7235 |

Over all the bands, weighted by how near each level is to its edge, the root mean square miss is 0.3 meV. The series doesn't overshoot the calculated edges.

### Valleys and band edges

A valley is a minimum of a band's distance from the gap. Minima with a barrier of under 15 meV between them count as one valley, which is placed at a point of symmetry if it holds one, and its depth is that of its lowest point. These lie within 0.3 eV of their edge. Copies are those that symmetry makes, less any that are joined in that way, and more copies or bands hold more carriers at the same energy.

| Carriers | k | Depth (eV) | Copies | Bands |
| --- | --- | --- | --- | --- |
| holes | (0, 0, 0) | 0.000 | 1 | 1 |
| holes | (0, 0.5, 0) | 0.151 | 1 | 1 |
| electrons | (0, 0, 0) | 0.000 | 1 | 1 |

The highest valence band is 0.03 eV wide among the calculated points, and the lowest conduction band 0.38 eV.

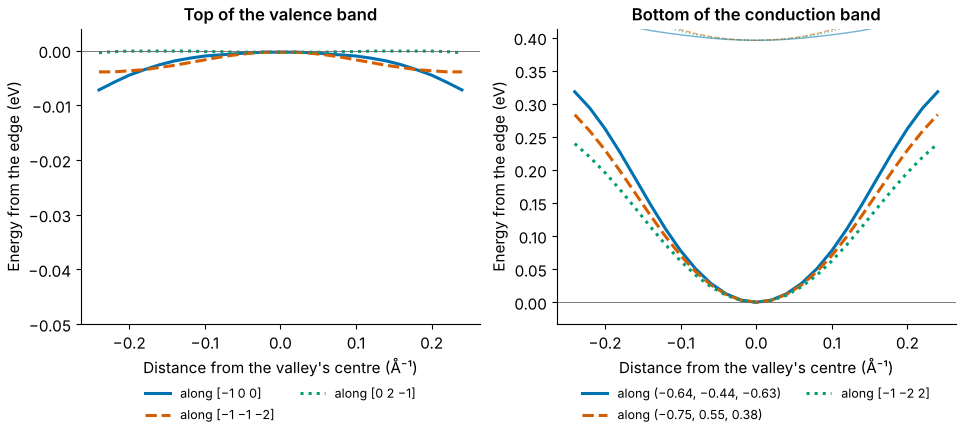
The interpolated bands of Na5Zn3CuSi3Se3Cl18 (F3) near each edge, in r²SCAN, along the three principal axes of that side's conductivity. Thick lines are the band at the edge, and thin ones any of the next three that come into view. The two panels have their own scales.

The band at the holes' edge, in eV from that edge, through k = (0, 0, 0):

| Distance (Å⁻¹) | Along [−1 0 0] | Along [−1 −1 −2] | Along [0 2 −1] |
| --- | --- | --- | --- |
| −0.24 | −0.0072 | −0.0039 | −0.0004 |
| −0.22 | −0.0058 | −0.0039 | −0.0002 |
| −0.20 | −0.0045 | −0.0037 | −0.0001 |
| −0.18 | −0.0035 | −0.0035 | −0.0001 |
| −0.16 | −0.0026 | −0.0031 | −0.0001 |
| −0.14 | −0.0019 | −0.0027 | −0.0001 |
| −0.12 | −0.0014 | −0.0022 | −0.0001 |
| −0.10 | −0.0010 | −0.0017 | −0.0002 |
| −0.08 | −0.0008 | −0.0012 | −0.0002 |
| −0.06 | −0.0006 | −0.0008 | −0.0003 |
| −0.04 | −0.0004 | −0.0005 | −0.0003 |
| −0.02 | −0.0003 | −0.0003 | −0.0003 |
| 0.00 | −0.0003 | −0.0003 | −0.0003 |
| 0.02 | −0.0003 | −0.0003 | −0.0003 |
| 0.04 | −0.0004 | −0.0005 | −0.0003 |
| 0.06 | −0.0006 | −0.0008 | −0.0003 |
| 0.08 | −0.0008 | −0.0012 | −0.0002 |
| 0.10 | −0.0010 | −0.0017 | −0.0002 |
| 0.12 | −0.0014 | −0.0022 | −0.0001 |
| 0.14 | −0.0019 | −0.0027 | −0.0001 |
| 0.16 | −0.0026 | −0.0031 | −0.0001 |
| 0.18 | −0.0035 | −0.0035 | −0.0001 |
| 0.20 | −0.0045 | −0.0037 | −0.0001 |
| 0.22 | −0.0058 | −0.0039 | −0.0002 |
| 0.24 | −0.0072 | −0.0039 | −0.0004 |

Its rise is its mean move away from the gap at ±0.04 Å⁻¹, and a parabola has m/mₑ = 3.81 eV Å² × k² over that rise. These masses are the fitted series' at this one point, and the next section's average over all the warm carriers.

| Along | Rise (meV) | Mass (mₑ) |
| --- | --- | --- |
| [−1 0 0] | 0.10 | flat |
| [−1 −1 −2] | 0.20 | flat |
| [0 2 −1] | 0.00 | flat |

The band at the electrons' edge, in eV from that edge, through k = (0, 0, 0):

| Distance (Å⁻¹) | Along (−0.64, −0.44, −0.63) | Along (−0.75, 0.55, 0.38) | Along [−1 −2 2] |
| --- | --- | --- | --- |
| −0.24 | 0.3181 | 0.2835 | 0.2397 |
| −0.22 | 0.2934 | 0.2587 | 0.2193 |
| −0.20 | 0.2623 | 0.2300 | 0.1960 |
| −0.18 | 0.2262 | 0.1982 | 0.1700 |
| −0.16 | 0.1873 | 0.1648 | 0.1424 |
| −0.14 | 0.1480 | 0.1314 | 0.1142 |
| −0.12 | 0.1109 | 0.0995 | 0.0871 |
| −0.10 | 0.0779 | 0.0706 | 0.0623 |
| −0.08 | 0.0503 | 0.0460 | 0.0408 |
| −0.06 | 0.0285 | 0.0262 | 0.0234 |
| −0.04 | 0.0128 | 0.0118 | 0.0105 |
| −0.02 | 0.0032 | 0.0030 | 0.0027 |
| 0.00 | 0.0000 | 0.0000 | 0.0000 |
| 0.02 | 0.0032 | 0.0030 | 0.0027 |
| 0.04 | 0.0128 | 0.0118 | 0.0105 |
| 0.06 | 0.0285 | 0.0262 | 0.0234 |
| 0.08 | 0.0503 | 0.0460 | 0.0408 |
| 0.10 | 0.0779 | 0.0706 | 0.0623 |
| 0.12 | 0.1109 | 0.0995 | 0.0871 |
| 0.14 | 0.1480 | 0.1314 | 0.1142 |
| 0.16 | 0.1873 | 0.1648 | 0.1424 |
| 0.18 | 0.2262 | 0.1982 | 0.1700 |
| 0.20 | 0.2623 | 0.2300 | 0.1960 |
| 0.22 | 0.2934 | 0.2587 | 0.2193 |
| 0.24 | 0.3181 | 0.2835 | 0.2397 |

Its rises and masses are found in the same way.

| Along | Rise (meV) | Mass (mₑ) |
| --- | --- | --- |
| (−0.64, −0.44, −0.63) | 12.80 | 0.48 |
| (−0.75, 0.55, 0.38) | 11.80 | 0.52 |
| [−1 −2 2] | 10.50 | 0.58 |

### Effective masses

The mass that counts for conduction averages over every valley and band that the carriers occupy. With one time τ between collisions, σ = ne²τ/m, so the calculated σ/τ and n give the tensor 1/m without any knowledge of τ.

For holes at 300 K, BoltzTraP2 returned these densities and conductivities, with σ/τ in 10¹⁶ S/(m s):

| Fermi level into the band (eV) | Holes per cm³ | xx | xy | xz | yy | yz | zz |
| --- | --- | --- | --- | --- | --- | --- | --- |
| −0.300 | 1.47×10¹⁶ | 0.0006 | 0.0000 | 0.0000 | 0.0000 | 0.0000 | 0.0000 |
| −0.280 | 3.19×10¹⁶ | 0.0013 | 0.0000 | 0.0000 | 0.0000 | 0.0000 | 0.0000 |
| −0.260 | 6.92×10¹⁶ | 0.0027 | 0.0000 | 0.0000 | 0.0001 | 0.0000 | 0.0001 |
| −0.240 | 1.50×10¹⁷ | 0.0059 | 0.0000 | 0.0000 | 0.0001 | 0.0000 | 0.0002 |
| −0.220 | 3.25×10¹⁷ | 0.0129 | 0.0000 | −0.0001 | 0.0003 | 0.0001 | 0.0005 |
| −0.200 | 7.04×10¹⁷ | 0.0279 | 0.0001 | −0.0002 | 0.0006 | 0.0002 | 0.0011 |
| −0.180 | 1.53×10¹⁸ | 0.0604 | 0.0002 | −0.0004 | 0.0013 | 0.0004 | 0.0023 |
| −0.160 | 3.30×10¹⁸ | 0.1308 | 0.0003 | −0.0008 | 0.0028 | 0.0010 | 0.0050 |
| −0.140 | 7.15×10¹⁸ | 0.2828 | 0.0007 | −0.0017 | 0.0059 | 0.0021 | 0.0107 |
| −0.120 | 1.54×10¹⁹ | 0.6090 | 0.0015 | −0.0036 | 0.0128 | 0.0045 | 0.0231 |
| −0.100 | 3.32×10¹⁹ | 1.3018 | 0.0032 | −0.0077 | 0.0272 | 0.0096 | 0.0491 |
| −0.080 | 7.07×10¹⁹ | 2.7389 | 0.0067 | −0.0163 | 0.0569 | 0.0199 | 0.1025 |

Between those rows, the 1.0×10¹⁷ holes per cm³ of a net doping of 10¹⁷ have this σ/τ, in the same unit:

```
    0.003963     0.000010    -0.000024
    0.000010     0.000084     0.000029
   -0.000024     0.000029     0.000151
```

Dividing by ne²/mₑ = 0.2818, also in that unit, gives 1/m in 1/mₑ:

```
    0.01406     0.00004    -0.00008
    0.00004     0.00030     0.00010
   -0.00008     0.00010     0.00053
```

Its principal masses are over 30 along [1 0 0], over 30 along [1 1 2] and over 30 along [0 2 −1]. The conductivity mass of grains side by side is their harmonic mean, 201 mₑ, which says only that the band is flat and its carriers are localised. The Fermi level lies 0.250 eV from the edge, inside the gap, where one parabolic band of free electrons would hold 1.56×10¹⁵ per cm³. The density-of-states mass is therefore (1.00×10¹⁷/1.56×10¹⁵)^(2/3) = 16.0 mₑ.

With four different tenths of the k-points left out of the fit, though never the two at the edges, the conductivity mass is 201.6, 202.4, 201.7 and 202.2. Its largest change, 0.98 mₑ, is taken as the error from the sampling.

For electrons at 300 K, BoltzTraP2 returned these densities and conductivities, with σ/τ in 10¹⁶ S/(m s):

| Fermi level into the band (eV) | Electrons per cm³ | xx | xy | xz | yy | yz | zz |
| --- | --- | --- | --- | --- | --- | --- | --- |
| −0.170 | 1.41×10¹⁶ | 0.0727 | 0.0009 | 0.0043 | 0.0664 | 0.0068 | 0.0685 |
| −0.150 | 3.06×10¹⁶ | 0.1576 | 0.0020 | 0.0093 | 0.1439 | 0.0148 | 0.1485 |
| −0.130 | 6.61×10¹⁶ | 0.3412 | 0.0042 | 0.0202 | 0.3115 | 0.0321 | 0.3215 |
| −0.110 | 1.43×10¹⁷ | 0.7375 | 0.0092 | 0.0436 | 0.6733 | 0.0693 | 0.6949 |
| −0.090 | 3.08×10¹⁷ | 1.5895 | 0.0198 | 0.0942 | 1.4508 | 0.1494 | 1.4975 |
| −0.070 | 6.60×10¹⁷ | 3.4031 | 0.0423 | 0.2022 | 3.1055 | 0.3202 | 3.2058 |
| −0.050 | 1.40×10¹⁸ | 7.1892 | 0.0892 | 0.4296 | 6.5573 | 0.6776 | 6.7702 |
| −0.030 | 2.88×10¹⁸ | 14.7989 | 0.1828 | 0.8947 | 13.4856 | 1.4003 | 13.9283 |
| −0.010 | 5.70×10¹⁸ | 29.1169 | 0.3571 | 1.7989 | 26.4885 | 2.7755 | 27.3764 |
| +0.010 | 1.06×10¹⁹ | 53.5474 | 0.6495 | 3.4313 | 48.5818 | 5.1731 | 50.2716 |
| +0.030 | 1.81×10¹⁹ | 90.6073 | 1.0845 | 6.1301 | 81.8963 | 8.9494 | 84.9170 |
| +0.050 | 2.87×10¹⁹ | 140.7660 | 1.6644 | 10.2314 | 126.6500 | 14.3763 | 131.7290 |
| +0.070 | 4.25×10¹⁹ | 202.6000 | 2.3758 | 16.0416 | 181.3570 | 21.6664 | 189.4600 |
| +0.090 | 5.95×10¹⁹ | 273.6860 | 3.2029 | 23.8285 | 243.6240 | 31.0218 | 256.0370 |
| +0.110 | 8.00×10¹⁹ | 351.2960 | 4.1400 | 33.8224 | 310.6840 | 42.6221 | 329.0900 |

Between those rows, the 1.0×10¹⁷ electrons per cm³ of a net doping of 10¹⁷ have this σ/τ, in the same unit:

```
    0.5158     0.0064     0.0305
    0.0064     0.4708     0.0485
    0.0305     0.0485     0.4860
```

Dividing by ne²/mₑ = 0.2818, also in that unit, gives 1/m in 1/mₑ:

```
    1.830     0.023     0.108
    0.023     1.671     0.172
    0.108     0.172     1.725
```

Its principal masses are 0.51 along (0.64, 0.44, 0.63), 0.57 along (0.75, −0.55, −0.38) and 0.66 along [1 2 −2]. The conductivity mass of grains side by side is their harmonic mean, 0.574 mₑ. The Fermi level lies 0.119 eV from the edge, inside the gap, where one parabolic band of free electrons would hold 2.48×10¹⁷ per cm³. The density-of-states mass is therefore (1.00×10¹⁷/2.48×10¹⁷)^(2/3) = 0.546 mₑ.

With four different tenths of the k-points left out of the fit, though never the two at the edges, the conductivity mass is 0.5737, 0.5739, 0.5731 and 0.5722. Its largest change, 0.0019 mₑ, is taken as the error from the sampling. BoltzTraP2's four fits and sums, for both carriers, took 13 s on 4 CPUs (Intel Xeon @ 2.80GHz).

Hotter carriers reach further from the edge, where a band is no longer a parabola and other valleys begin:

| Carriers | T (K) | Lightest | Middle | Heaviest | Conductivity mass | Density-of-states mass |
| --- | --- | --- | --- | --- | --- | --- |
| holes | 300 | over 30 | over 30 | over 30 | over 30 | 16.0 |
| holes | 600 | over 30 | over 30 | over 30 | over 30 | 9.16 |
| holes | 900 | over 30 | over 30 | over 30 | over 30 | 6.62 |
| electrons | 300 | 0.512 | 0.569 | 0.661 | 0.574 | 0.546 |
| electrons | 600 | 0.649 | 0.754 | 0.915 | 0.757 | 0.618 |
| electrons | 900 | 1.02 | 1.23 | 1.56 | 1.23 | 0.766 |

### The undoped crystal

A band holds carriers as N = 2(m kT/2πħ²)^(3/2) levels at its edge would, with m the density-of-states mass above. Heat then excites nᵢ = √(N_c N_v) exp(−E_g/2kT) of each kind. The gap is 3.128 + 3.057 = 6.185 eV, with the correction from the dielectric-dependent hybrid of r²SCAN, and is kept at its value for atoms at rest. Hybrids differ in how much exact exchange they mix in, and so in the gap. In the calculation of this polymorph's optics, HSE06 widens it by 4.355 − 3.081 = 1.274 eV. That would multiply nᵢ at 300 K by exp((3.057 − 1.274) eV/2kT), which is about 9.5×10¹⁴, and shows how uncertain nᵢ is.

| T (K) | N_c (per cm³) | N_v (per cm³) | E_g/2kT | nᵢ (per cm³) | Fermi level above the valence top (eV) |
| --- | --- | --- | --- | --- | --- |
| 300 | 1.01×10¹⁹ | 1.61×10²¹ | 119.63 | 1.43×10⁻³² | 3.158 |
| 600 | 3.45×10¹⁹ | 1.97×10²¹ | 59.81 | 2.75×10⁻⁶ | 3.197 |
| 900 | 8.74×10¹⁹ | 2.22×10²¹ | 39.88 | 2120 | 3.218 |

### The Hall effect

With one kind of carrier alone, a Hall measurement gives n/r in place of the carriers' density n. With one time between collisions, the factor r is 1 for a single parabolic band, and departs from it where bands are warped or where light and heavy carriers conduct together. The sums were taken on a mesh of 75×45×45. For each carrier, S is the sum of v²(−∂f/∂E) along an axis, in 1/mₑ, and A is that of the slopes times the band's curvature in the plane of two axes, in 1/mₑ². For a field along axis 3, r₃ = A₁₂/(S₁S₂), and likewise for the others. None is given where the carriers would have to move along an axis with a mass over 3, since they would hop. A time that changes with energy would raise r. The fit and these sums took 4 s on 16 CPUs (Intel Xeon).

For electrons, axes 1, 2 and 3 lie along (−0.64, −0.44, −0.63), (−0.75, 0.54, 0.38) and [−1 −2 2].

| T (K) | Per cm³ | S₁ | S₂ | S₃ | A₂₃ | A₁₃ | A₁₂ | r₁ | r₂ | r₃ |
| --- | --- | --- | --- | --- | --- | --- | --- | --- | --- | --- |
| 300 | 10¹⁷ | 1.953 | 1.758 | 1.514 | 2.691 | 2.981 | 3.456 | 1.01 | 1.01 | 1.01 |
| 300 | 10¹⁹ | 1.925 | 1.723 | 1.475 | 2.574 | 2.867 | 3.343 | 1.01 | 1.01 | 1.01 |
| 300 | 10²⁰ | 1.659 | 1.397 | 1.134 | 1.661 | 1.956 | 2.391 | 1.05 | 1.04 | 1.03 |
| 600 | 10¹⁷ | 1.540 | 1.327 | 1.094 | 1.738 | 1.986 | 2.371 | 1.20 | 1.18 | 1.16 |
| 600 | 10¹⁹ | 1.506 | 1.291 | 1.059 | 1.659 | 1.904 | 2.282 | 1.21 | 1.19 | 1.17 |
| 600 | 10²⁰ | 1.218 | 1.006 | 0.7900 | 1.101 | 1.305 | 1.610 | 1.39 | 1.36 | 1.31 |
| 900 | 10¹⁷ | 0.9753 | 0.8158 | 0.6430 | 0.9295 | 1.085 | 1.322 | 1.77 | 1.73 | 1.66 |
| 900 | 10¹⁹ | 0.9544 | 0.7964 | 0.6254 | 0.8964 | 1.049 | 1.280 | 1.80 | 1.76 | 1.68 |
| 900 | 10²⁰ | 0.7927 | 0.6490 | 0.4946 | 0.6599 | 0.7854 | 0.9738 | 2.06 | 2.01 | 1.89 |

### Limits

A mass's error bar is its largest change when a tenth of the k-points is left out of the fit. That covers the sampling alone, and not the functional or the model. No Boltzmann mobility is given for holes. The holes' conductivity mass is over 3 electron masses, so they would go only about an atomic spacing between collisions, and band transport doesn't describe them. No Boltzmann mobility is given for electrons. It would need the static permittivity and the elastic constants of this cell from DFT. Whether the crystal can be doped is a question for its defects.
